# Simulated properties of Dy3V3Pb2F32, polymorph F3

The nominal charges in Dy3V3Pb2F32 are Dy +3, V +5, Pb +4 and F -1. A structure search gave the polymorphs and their orderings their names. “The learned potential” is the interatomic potential of that search. Our DFT code, like VASP, is a plane-wave DFT code. r²SCAN+EpsX is a hybrid whose share of exact exchange is set by the crystal's calculated ε∞. These logs supplement a report on the compound, whose other calculations supply the inputs that aren't derived here.

F3-1, one ordering of polymorph F3, as relaxed in r²SCAN+rVV10 with no U, in fractional coordinates:
P1; a 5.457, b 7.422, c 14.026, α 96.2, β 99.8, γ 108.2
Dy 0.966 0.298 0.984
Dy 0.178 0.314 0.391
Dy 0.029 0.725 0.212
V 0.857 0.512 0.600
V 0.614 0.723 0.950
V 0.294 0.104 0.775
Pb 0.522 0.211 0.199
Pb 0.672 0.861 0.439
F 0.532 0.361 0.525
F 0.382 0.502 0.969
F 0.064 0.030 0.666
F 0.107 0.535 0.103
F 0.763 0.176 0.101
F 0.877 0.676 0.498
F 0.838 0.949 0.938
F 0.237 0.179 0.069
F 0.632 0.482 0.157
F 0.324 0.866 0.349
F 0.525 0.023 0.735
F 0.830 0.580 0.935
F 0.792 0.787 0.081
F 0.152 0.097 0.253
F 0.550 0.194 0.899
F 0.856 0.363 0.683
F 0.027 0.468 0.284
F 0.395 0.831 0.980
F 0.748 0.768 0.306
F 0.491 0.679 0.826
F 0.611 0.024 0.547
F 0.388 0.909 0.165
F 0.371 0.621 0.460
F 0.148 0.895 0.819
F 0.976 0.373 0.513
F 0.176 0.658 0.647
F 0.062 0.049 0.458
F 0.080 0.208 0.843
F 0.422 0.335 0.750
F 0.526 0.402 0.326
F 0.712 0.656 0.655
F 0.745 0.141 0.324
Dy has 7 or 8 F at 2.14–2.55 Å (uncounted ones from 2.60); V has 6 F at 1.70–1.97 Å; Pb has 6 or 7 F at 1.98–2.23 Å.
By those neighbours, the Dy polyhedra share corners with one another and form isolated groups; no two V share an anion; no two Pb share an anion. All the bonds between cations and anions together form sheets.

A calculation below may use another cell or other axes, or relax the structure again.

## Magnetism of Dy3V3Pb2F32, polymorph F3

These runs look for the magnetic ground state. They fix a Hubbard U, try several fillings of the open shells, and go on to compare spin orders where there are any to compare.

Starting structure, polymorph F3 (state F3-1), from a relaxation in r²SCAN+rVV10 that was later run again
atoms  volume (Å³ an atom)
40     13.084

Our DFT code, linear response in r²SCAN+U, polymorph F3, in a first state, with U in = Dy 4.0 eV, cell repeated 2×1×1
Crystal: 80 atoms, lattice volume = 1046.696 Å³
Dy (atom 35 and its equivalents): n₀ = 9.0039, χ₀ = -0.0149 eV⁻¹, χ = -0.0147 eV⁻¹, U = 1.059 eV
Dy (atom 36 and its equivalents): n₀ = 9.0059, χ₀ = -0.0142 eV⁻¹, χ = -0.0140 eV⁻¹, U = 1.038 eV
Dy (atom 37 and its equivalents): n₀ = 9.0056, χ₀ = -0.0143 eV⁻¹, χ = -0.0141 eV⁻¹, U = 1.085 eV

Mean energy of the shell's filled levels (eV), polymorph F3, and the U at which r²SCAN+U meets HSE06: U in + (HSE06 − at U in) / (at U in + 1 − at U in)
element  measured from                      HSE06  at U in  at U in + 1  U (eV)
Dy       the mean of the filled F p levels  0.371  -0.331   -0.874       2.71

Our DFT code, linear response in r²SCAN+U, polymorph F3, in the lowest state of the search below, with U in = Dy 2.71 eV, cell repeated 2×1×1
Crystal: 80 atoms, lattice volume = 1046.696 Å³
Dy (atom 35 and its equivalents): n₀ = 9.0091, χ₀ = -0.0190 eV⁻¹, χ = -0.0186 eV⁻¹, U = 1.172 eV
Dy (atom 36 and its equivalents): n₀ = 9.0106, χ₀ = -0.0181 eV⁻¹, χ = -0.0178 eV⁻¹, U = 1.121 eV
Dy (atom 37 and its equivalents): n₀ = 9.0105, χ₀ = -0.0181 eV⁻¹, χ = -0.0177 eV⁻¹, U = 1.120 eV

Mean energy of the shell's filled levels (eV), polymorph F3, and the U at which r²SCAN+U meets HSE06: U in + (HSE06 − at U in) / (at U in + 1 − at U in)
element  measured from                      HSE06  at U in  at U in + 1  U (eV)
Dy       the mean of the filled F p levels  0.371  0.501    -0.172       2.9

U by element, polymorph F3. The U used comes from the state before the last search, as the mean over that element's sites, and the last column is how far it moves when recalculated in that search's lowest state
element  U used (eV)  from              change (eV)
Dy       2.71         matched to HSE06  0.19

Occupation-matrix control in r²SCAN+U, polymorph F3, Dy with 9 electrons: 37 of 37 starts converged (its two orbital bases give 37 distinct high-spin fillings), and the lowest 10 are listed.

start                                                           above lowest (eV an ion)  gap (eV)  moments (μB)
↑ z3 xz2 yz2 z(x2-y2) xyz x(x2-3y2) y(3x2-y2), ↓ xz2 z(x2-y2)   0.0000                    1.54      Dy |m| 4.91 to 4.92
↑ x3 y3 z3 x(y2-z2) y(z2-x2) z(x2-y2) xyz, ↓ z3 z(x2-y2)        0.0000                    1.54      Dy |m| 4.91 to 4.92
↑ x3 y3 z3 x(y2-z2) y(z2-x2) z(x2-y2) xyz, ↓ y(z2-x2) xyz       0.0000                    1.54      Dy |m| 4.91 to 4.92
↑ x3 y3 z3 x(y2-z2) y(z2-x2) z(x2-y2) xyz, ↓ x3 xyz             0.0000                    1.54      Dy |m| 4.91 to 4.92
↑ z3 xz2 yz2 z(x2-y2) xyz x(x2-3y2) y(3x2-y2), ↓ xyz x(x2-3y2)  0.0000                    1.54      Dy |m| 4.91 to 4.92
↑ z3 xz2 yz2 z(x2-y2) xyz x(x2-3y2) y(3x2-y2), ↓ xyz y(3x2-y2)  0.0000                    1.54      Dy |m| 4.91 to 4.92
↑ z3 xz2 yz2 z(x2-y2) xyz x(x2-3y2) y(3x2-y2), ↓ xz2 yz2        0.0010                    1.53      Dy |m| 4.91 to 4.92
↑ x3 y3 z3 x(y2-z2) y(z2-x2) z(x2-y2) xyz, ↓ x3 x(y2-z2)        0.0010                    1.53      Dy |m| 4.91 to 4.92
↑ x3 y3 z3 x(y2-z2) y(z2-x2) z(x2-y2) xyz, ↓ x(y2-z2) z(x2-y2)  0.0056                    1.54      Dy |m| 4.91 to 4.92
↑ z3 xz2 yz2 z(x2-y2) xyz x(x2-3y2) y(3x2-y2), ↓ xz2 xyz        0.0056                    1.54      Dy |m| 4.91 to 4.92

The routes to the ground state at that U, polymorph F3. Each is named for its start, which the run is free to leave. The fillings tried have the nominal charge's count of electrons, or one within an electron of it. Where none of them beat the state that the search began with, an element's lowest filling is that state's
route                          E (eV)         gap (eV)  moments (μB)
lowest of all                  -90391.23101   1.538     Dy +4.91,+4.92,+4.91
each element's lowest filling  -90388.90457   1.552     Dy +0.99,+4.92,+4.91
Our code's search              -90391.23101   1.538     Dy +4.91,+4.92,+4.91
U-ramping                      not converged            none

Unlike fillings after relaxation of the cell and atoms in r²SCAN+U+D4, polymorph F3. The spin orders are calculated on filling 1
state      atoms  volume (Å³ an atom)  space group  E (eV)        gap (eV)  moments (μB)
filling 1  40     13.533               P1           -90393.19213  1.719     Dy +4.91,+4.92,+4.92
filling 2  40     13.552               P1           -90393.17738  1.736     Dy +4.91,+4.92,+4.92
filling 3  40     13.534               P1           -90390.85581  1.815     Dy +4.91,+4.92,+0.98

The same in HSE06+D4, polymorph F3
state      E (eV)        gap (eV)  moments (μB)
filling 1  -90263.37292  2.9       Dy +4.91,+4.92,+4.92
filling 3  -90263.37283  2.895     Dy +4.91,+4.92,+4.92

The primitive cell to which the supercells and wavevectors below refer, and its spins, polymorph F3
a =   5.5140  -0.0125  -0.0090  (Å; length 5.514)
b =  -2.3363   7.1261   0.0191  (Å; length 7.499)
c =  -2.3548  -2.4664  13.7852  (Å; length 14.201)
element  fractional position   moment (μB)
Dy       0.9657 0.2963 0.9847  +4.91
Dy       0.1781 0.3143 0.3889  +4.92
Dy       0.0320 0.7261 0.2126  +4.92

Collinear spin orders in r²SCAN+U, polymorph F3, with the occupation matrices held (which in tests changed such energies by up to about a third): the lowest 14 of 32, each against parallel spins in its own supercell (rows of the matrix on the primitive cell)
supercell    spins   above parallel (meV a primitive cell)  gap (eV)
100/020/001  uudddu  -0.158                                 1.72
100/011/002  ududud  -0.158                                 1.72
101/011/002  uudddu  -0.158                                 1.72
110/020/001  ududud  -0.157                                 1.72
100/010/002  ududud  -0.139                                 1.72
101/010/002  uudddu  -0.139                                 1.72
200/010/001  ududud  -0.139                                 1.72
100/010/001  uud     -0.138                                 1.72
100/010/002  uuuddd  -0.125                                 1.72
100/010/001  udd     -0.125                                 1.72
200/010/001  uuuddd  -0.117                                 1.72
101/010/002  uddduu  -0.116                                 1.72
100/020/001  uddduu  -0.101                                 1.71
100/011/002  uuuddd  -0.100                                 1.72

The order that is called the lowest from here on, polymorph F3
ududud in 100/011/002
It lies 0.000 meV a primitive cell above uudddu in 100/020/001, and is taken because a near-tie goes to the earlier supercell in a fixed list, and to parallel spins.

Heisenberg fit, E = −Σ J s·s′ over pairs of unit spins within 9.25 Å, polymorph F3: 32 orders, rms energy 0.096 meV, rms miss of an order that is left out 0.003 meV
pair   distance (Å)  pairs a cell  J (meV)         error (meV)
Dy–Dy  4.19–4.19     1             -0.059          0.000
Dy–Dy  4.37–4.37     1             -0.020          0.000
Dy–Dy  4.58–4.58     1             0.011           0.000
Dy–Dy  5.51–5.51     3             0.000           0.000
Dy–Dy  5.64–5.70     2             -0.001          0.000
Dy–Dy  5.87–5.91     2             -0.000          0.000
Dy–Dy  6.36–6.36     1             0.001           0.001
Dy–Dy  7.08–7.08     1             0.000           0.000
Dy–Dy  7.50–7.50     3             0.000           0.000
Dy–Dy  7.77–7.81     5             -0.000          0.000
Dy–Dy  7.90–7.90     1             not determined
Dy–Dy  8.01–8.03     2             0.000           0.000
Dy–Dy  8.66–8.74     3             not determined
Dy–Dy  8.88–8.88     1             not determined
Dy–Dy  9.02–9.02     1             not determined

Our DFT code, HSE06, polymorph F3, the lowest order, run in supercell 100/011/002
Crystal: 80 atoms, lattice volume = 1082.648 Å³
Magnetization: 0.0000 μB (351.0000 up, 351.0000 down)
Absolute magnetization: 30.1313 μB (∫|ρ↑−ρ↓|, with the PAW one-centre terms)
E sigma→0 (E₀):  -180518.871837 eV

Our DFT code, HSE06, polymorph F3, a rival (uud in 100/010/001), run in supercell 100/011/002
Crystal: 80 atoms, lattice volume = 1082.648 Å³
Magnetization: 10.0000 μB (356.0000 up, 346.0000 down)
Absolute magnetization: 30.1310 μB (∫|ρ↑−ρ↓|, with the PAW one-centre terms)
E sigma→0 (E₀):  -180518.871807 eV

That rival above the lowest order, polymorph F3. It is the closest among the orders that fit one supercell with the lowest, kept their moments before the hybrid and differ from it in the fitted pairs' alignments. The hybrid's difference is rounded to a hundredth of a meV
functional  meV a primitive cell
r²SCAN+U    0.020
HSE06       0.010
other orders that lie below that rival in r²SCAN+U and weren't run in HSE06: 6, the nearest within 0.000 meV of the lowest

No Monte Carlo for polymorph F3, as the fit doesn't determine the couplings: the orders' rms energy is under a tenth of a meV
range of the orders' energies, a spin, over k_B (K): 0.693

The lowest order after its own relaxation in r²SCAN+U+D4, polymorph F3. A supercell has its own k-mesh, so this energy doesn't compare with the primitive cell's
state         atoms  volume (Å³ an atom)  space group  E (eV)         gap (eV)  moments (μB)
lowest order  80     13.533               P1           -180786.38412  1.725     Dy +4.91,-4.92,+4.92,-4.91,+4.92,-4.92



Our DFT code, the run with spin–orbit coupling, polymorph F3. Fully relativistic potentials give this energy a zero of its own.
r²SCAN+U gives a shell that isn't half full too little orbital moment, in an f shell by several times, so its orbital and total moments here are unreliable
Magnetization: |M| = 0.0000 μB,  M = (-0.0000, -0.0000, -0.0000) μB
E sigma→0 (E₀):  -180518.009215 eV
--- Hubbard shell moments (per corrected site; Tr N in electrons; μ in μ_B) ---
  shell 0 (Dy): Tr N=9.0084  μ_S=(+4.8702, -0.0000, -0.0014)  μ_L=(+0.7916, +0.0015, -0.0249)  μ=(+5.6619, +0.0015, -0.0263)
  shell 1 (Dy): Tr N=9.0098  μ_S=(-4.8720, +0.0003, -0.0017)  μ_L=(-0.7879, +0.0065, -0.0308)  μ=(-5.6598, +0.0068, -0.0325)
  shell 2 (Dy): Tr N=9.0094  μ_S=(+4.8717, -0.0003, +0.0011)  μ_L=(+0.7944, -0.0058, +0.0216)  μ=(+5.6660, -0.0061, +0.0228)
  shell 3 (Dy): Tr N=9.0084  μ_S=(-4.8702, +0.0000, +0.0014)  μ_L=(-0.7916, -0.0015, +0.0249)  μ=(-5.6619, -0.0015, +0.0263)
  shell 4 (Dy): Tr N=9.0098  μ_S=(+4.8720, -0.0003, +0.0017)  μ_L=(+0.7879, -0.0065, +0.0308)  μ=(+5.6598, -0.0068, +0.0325)
  (the other shells' lines are left out)

Our DFT code, high-frequency dielectric tensor by linear response in HSE06, polymorph F3, and the hybrid's share of exact exchange
  2.461    0.026    0.001
  0.026    2.525    0.015
  0.001    0.015    2.484
3 / trace = 3 / 7.471 = 0.402

On the structure relaxed in r2SCAN+EpsX+D4, polymorph F3 (80 atoms, P1, 13.314 Å³ an atom). The gaps are between the points of a coarse k-mesh, and so are upper limits
method and order                E (eV)         gap (eV)  net moment (μB)  moments (μB)
r2SCAN+EpsX+D4, lowest order    -180673.06839  6.204     2.0              Dy +4.94,-4.95,+4.94,-2.96,+4.95,-4.94
r2SCAN+EpsX+D4, parallel spins  -180675.27533  6.203     30.0             Dy +4.94,+4.95,+4.94,+4.94,+4.95,+4.94
HSE06+D4, lowest order          -180526.49535  3.102     0.0              Dy +4.91,-4.92,+4.91,-4.91,+4.92,-4.91
runs in which an ion fell to a lower spin than it had in that relaxation, so that their energies don't compare spin orders: the first row

The lowest order's own cell after that relaxation, and its moments over 0.3 μB, polymorph F3
a =  -5.4866   0.0134   0.0013  (Å; length 5.487)
b =   0.8347  14.1515   0.0135  (Å; length 14.176)
c =  -0.8371  -4.6021 -13.7208  (Å; length 14.496)
element  fractional position   moment (μB)
Dy       0.6761 0.6561 0.0154  +4.94
Dy       0.1745 0.9634 0.6118  -4.95
Dy       0.4365 0.2579 0.7870  +4.94
Dy       0.1761 0.1561 0.0154  -4.94
Dy       0.6745 0.4634 0.6118  +4.95
Dy       0.9365 0.7579 0.7870  -4.94

### Limits

An order is the lowest only among the collinear ones that were tried, and on the one state of the open shells that they started from. Any temperature is for classical spins with fitted couplings. For an open f shell that isn't half filled, those leave out the shell's large anisotropy, and the temperature is no prediction.

## Charges and bonding of Dy3V3Pb2F32 in polymorph F3

Values are for ordering F3-1 (P1) alone. It stands for 100% of this polymorph's weight at 300 K, which includes any orderings that have no DFT of their own.

Bader's analysis divides space at the surfaces across which the electron density has no gradient, so that each nucleus has a basin. The basins were found in the density of all electrons, rebuilt from the projector-augmented waves, with the weights of Yu and Trinkle in critic2. The smooth valence density was then added up in them, since a grid can't resolve the cusps at the nuclei.

The cell has 40 atoms, and these vectors in Å, which fix the axes x, y and z and all fractional coordinates: a₁ = (5.4574, 0.0011, -0.0008); a₂ = (-2.3160, 7.0511, -0.0009); a₃ = (-2.3881, -2.3794, 13.6149). The 4f electrons of Dy are kept in the core, so their levels, moments and transitions are left out. The density is that of r²SCAN+rVV10 in VASP at 600 eV, on a 4×3×2 mesh of k-points, and is tabulated on a grid of 80×108×216 points.

```
       N       E                     dE             d eps       ncg     rms          rms(c)
DAV:   1    -0.471247375109E+03   -0.47125E+03   -0.69008E+00  8280   0.208E+01    0.423E+00
DAV:   2    -0.471339979334E+03   -0.92604E-01   -0.11784E+00 10344   0.980E+00    0.243E+00
DAV:   3    -0.471315837691E+03    0.24142E-01   -0.14468E-01 10264   0.624E+00    0.176E+00
DAV:   4    -0.471297610292E+03    0.18227E-01   -0.42744E-02 10728   0.296E+00    0.580E-01
DAV:   5    -0.471297755782E+03   -0.14549E-03   -0.84419E-03 10360   0.802E-01    0.280E-01
DAV:   6    -0.471297727798E+03    0.27984E-04   -0.33928E-03 10864   0.549E-01    0.107E-01
DAV:   7    -0.471297629337E+03    0.98460E-04   -0.59209E-04 10104   0.321E-01    0.633E-02
DAV:   8    -0.471297592851E+03    0.36486E-04   -0.45868E-05  5592   0.130E-01    0.275E-02
DAV:   9    -0.471297591501E+03    0.13505E-05   -0.87854E-05  6552   0.910E-02
   1 F= -.47129759E+03 E0= -.47129759E+03  d E =-.817001E-44
```

This is critic2's table, with the atoms in order of atomic number. Volumes are in bohr³, each of 0.14818 Å³. The last column has the valence electrons in each basin, and the columns cp, ncp and mult, which label the sites, aren't used. Nor are Pop and Lap, the sums of the whole density and its Laplacian, which the cusps spoil.

```
* Integrated atomic properties
# Integrable properties 1 to 4
# Id   cp   ncp   Name  Z   mult     Volume            Pop             Lap          electrons
  1    1    1      F    9   --   9.18868567E+01  9.59413107E+00  6.16061817E-01  7.62764696E+00
  2    2    2      F    9   --   8.55421027E+01  9.57653599E+00  1.11419480E-01  7.62215950E+00
  3    3    3      F    9   --   1.01344484E+02  9.58009939E+00 -7.46802280E-02  7.49185185E+00
  4    4    4      F    9   --   9.29320017E+01  9.72389966E+00 -1.30775524E-02  7.73496241E+00
  5    5    5      F    9   --   8.99738540E+01  9.78121558E+00  3.77028165E+00  7.69204368E+00
  6    6    6      F    9   --   9.05500943E+01  9.67735529E+00 -1.61564323E+00  7.67156509E+00
  7    7    7      F    9   --   8.44702845E+01  9.54828280E+00  9.92305340E-01  7.58419343E+00
  8    8    8      F    9   --   9.24877353E+01  9.70274184E+00 -1.38535688E+00  7.69165426E+00
  9    9    9      F    9   --   8.64599422E+01  9.67388509E+00  4.87739913E-01  7.67071570E+00
  10   10   10     F    9   --   8.80390344E+01  9.66054473E+00  3.80478787E-01  7.70122605E+00
  11   11   11     F    9   --   9.96286741E+01  9.43331206E+00  2.29049502E-01  7.47587106E+00
  12   12   12     F    9   --   1.03375270E+02  9.59805919E+00  1.27238542E+00  7.62911814E+00
  13   13   13     F    9   --   8.91059915E+01  9.63133397E+00 -5.46347870E-02  7.65504499E+00
  14   14   14     F    9   --   8.79916820E+01  9.70403741E+00  1.08215466E-01  7.73259738E+00
  15   15   15     F    9   --   8.96792863E+01  9.84026206E+00 -1.52265968E+00  7.69950536E+00
  16   16   16     F    9   --   1.03560561E+02  9.39554843E+00 -1.09075038E-01  7.45401704E+00
  17   17   17     F    9   --   9.25793320E+01  9.74991552E+00 -1.13692747E+00  7.76212894E+00
  18   18   18     F    9   --   9.07133401E+01  9.42946070E+00  9.94608339E-01  7.46878537E+00
  19   19   19     F    9   --   9.25279409E+01  9.84399114E+00 -4.13771719E-01  7.67914829E+00
  20   20   20     F    9   --   9.88086264E+01  9.42207796E+00  1.62686755E+00  7.45843488E+00
  21   21   21     F    9   --   1.09135795E+02  9.55781109E+00 -6.34357928E-02  7.57654396E+00
  22   22   22     F    9   --   9.01386078E+01  9.69905778E+00 -1.28577362E+00  7.66888060E+00
  23   23   23     F    9   --   8.76430438E+01  9.66956192E+00 -1.34116497E-01  7.68565468E+00
  24   24   24     F    9   --   9.81637281E+01  9.53266409E+00  1.58774829E-01  7.51709532E+00
  25   25   25     F    9   --   8.90447990E+01  9.68573543E+00  1.71517294E-01  7.64461118E+00
  26   26   26     F    9   --   9.78048200E+01  9.51203451E+00 -2.27863040E-01  7.46198152E+00
  27   27   27     F    9   --   9.41513658E+01  9.75153085E+00  6.06805866E-01  7.66885360E+00
  28   28   28     F    9   --   9.29258472E+01  9.65247027E+00  3.64545966E-01  7.68078928E+00
  29   29   29     F    9   --   1.01169083E+02  9.54415941E+00 -1.54747409E-02  7.52423692E+00
  30   30   30     F    9   --   8.73496148E+01  9.68268454E+00  1.71198163E+00  7.69143571E+00
  31   31   31     F    9   --   1.01357488E+02  9.46632893E+00 -1.02753215E+00  7.46893448E+00
  32   32   32     F    9   --   8.39761943E+01  9.70913696E+00 -8.58787445E-01  7.70902994E+00
  33   33   33     V    23  --   3.99867795E+01  1.94133923E+01  2.06007896E-01  1.04064454E+01
  34   34   34     V    23  --   3.96109045E+01  2.48625132E+01 -5.60508438E+00  1.03971569E+01
  35   35   35     V    23  --   3.98377180E+01  1.95741136E+01 -2.12558391E-01  1.04067107E+01
  36   36   36     Dy   66  --   8.95230548E+01  6.12960611E+01  2.72954074E+00  6.66071227E+00
  37   37   37     Dy   66  --   8.54417025E+01  6.13020578E+01 -6.15934485E-01  6.69231886E+00
  38   38   38     Dy   66  --   8.66961668E+01  6.19205252E+01  1.97833504E+00  6.67971169E+00
  39   39   39     Pb   82  --   8.27859426E+01  8.68147840E+01 -2.98566060E+00  1.34688084E+01
  40   40   40     Pb   82  --   8.71559040E+01  8.16582260E+01  8.41125205E-01  1.34874173E+01
------------------------------------------------------------------------------------------------
  Sum                            3.53555565E+03  7.24871539E+02  7.97450994E-12  3.21999999E+02
```

critic2 took 5.7 s, reading the grids included, with 16 threads (AMD EPYC).

The basins hold 322.000 of the cell's 322 valence electrons, and fill 523.92 of its 523.92 Å³. An atom's charge is the valence count that the calculation gives it, less the electrons N in its basin. Its radius is that of a sphere of the basin's volume.

| Site | Atoms | Fractional position | Valence | N | Charge (e) | Volume (Å³) | Radius (Å) |
| --- | --- | --- | --- | --- | --- | --- | --- |
| Dy1 | 1 | 0.966 0.298 0.984 | 9 | 6.661 | +2.339 | 13.27 | 1.47 |
| Dy2 | 1 | 0.178 0.314 0.391 | 9 | 6.692 | +2.308 | 12.66 | 1.45 |
| Dy3 | 1 | 0.029 0.725 0.212 | 9 | 6.680 | +2.320 | 12.85 | 1.45 |
| V1 | 1 | 0.857 0.512 0.600 | 13 | 10.406 | +2.594 | 5.93 | 1.12 |
| V2 | 1 | 0.614 0.723 0.950 | 13 | 10.397 | +2.603 | 5.87 | 1.12 |
| V3 | 1 | 0.294 0.104 0.775 | 13 | 10.407 | +2.593 | 5.90 | 1.12 |
| Pb1 | 1 | 0.522 0.211 0.199 | 16 | 13.469 | +2.531 | 12.27 | 1.43 |
| Pb2 | 1 | 0.672 0.861 0.439 | 16 | 13.487 | +2.513 | 12.92 | 1.46 |
| F1 | 1 | 0.532 0.361 0.525 | 7 | 7.628 | -0.628 | 13.62 | 1.48 |
| F2 | 1 | 0.382 0.502 0.969 | 7 | 7.622 | -0.622 | 12.68 | 1.45 |
| F3 | 1 | 0.064 0.030 0.666 | 7 | 7.492 | -0.492 | 15.02 | 1.53 |
| F4 | 1 | 0.107 0.535 0.103 | 7 | 7.735 | -0.735 | 13.77 | 1.49 |
| F5 | 1 | 0.763 0.176 0.101 | 7 | 7.692 | -0.692 | 13.33 | 1.47 |
| F6 | 1 | 0.877 0.676 0.498 | 7 | 7.672 | -0.672 | 13.42 | 1.47 |
| F7 | 1 | 0.838 0.949 0.938 | 7 | 7.584 | -0.584 | 12.52 | 1.44 |
| F8 | 1 | 0.237 0.179 0.069 | 7 | 7.692 | -0.692 | 13.71 | 1.48 |
| F9 | 1 | 0.632 0.482 0.157 | 7 | 7.671 | -0.671 | 12.81 | 1.45 |
| F10 | 1 | 0.324 0.866 0.349 | 7 | 7.701 | -0.701 | 13.05 | 1.46 |
| F11 | 1 | 0.525 0.023 0.735 | 7 | 7.476 | -0.476 | 14.76 | 1.52 |
| F12 | 1 | 0.830 0.580 0.935 | 7 | 7.629 | -0.629 | 15.32 | 1.54 |
| F13 | 1 | 0.792 0.787 0.081 | 7 | 7.655 | -0.655 | 13.20 | 1.47 |
| F14 | 1 | 0.152 0.097 0.253 | 7 | 7.733 | -0.733 | 13.04 | 1.46 |
| F15 | 1 | 0.550 0.194 0.899 | 7 | 7.699 | -0.699 | 13.29 | 1.47 |
| F16 | 1 | 0.856 0.363 0.683 | 7 | 7.454 | -0.454 | 15.35 | 1.54 |
| F17 | 1 | 0.027 0.468 0.284 | 7 | 7.762 | -0.762 | 13.72 | 1.49 |
| F18 | 1 | 0.395 0.831 0.980 | 7 | 7.469 | -0.469 | 13.44 | 1.48 |
| F19 | 1 | 0.748 0.768 0.306 | 7 | 7.679 | -0.679 | 13.71 | 1.48 |
| F20 | 1 | 0.491 0.679 0.826 | 7 | 7.458 | -0.458 | 14.64 | 1.52 |
| F21 | 1 | 0.611 0.024 0.547 | 7 | 7.577 | -0.577 | 16.17 | 1.57 |
| F22 | 1 | 0.388 0.909 0.165 | 7 | 7.669 | -0.669 | 13.36 | 1.47 |
| F23 | 1 | 0.371 0.621 0.460 | 7 | 7.686 | -0.686 | 12.99 | 1.46 |
| F24 | 1 | 0.148 0.895 0.819 | 7 | 7.517 | -0.517 | 14.55 | 1.51 |
| F25 | 1 | 0.976 0.373 0.513 | 7 | 7.645 | -0.645 | 13.20 | 1.47 |
| F26 | 1 | 0.176 0.658 0.647 | 7 | 7.462 | -0.462 | 14.49 | 1.51 |
| F27 | 1 | 0.062 0.049 0.458 | 7 | 7.669 | -0.669 | 13.95 | 1.49 |
| F28 | 1 | 0.080 0.208 0.843 | 7 | 7.681 | -0.681 | 13.77 | 1.49 |
| F29 | 1 | 0.422 0.335 0.750 | 7 | 7.524 | -0.524 | 14.99 | 1.53 |
| F30 | 1 | 0.526 0.402 0.326 | 7 | 7.691 | -0.691 | 12.94 | 1.46 |
| F31 | 1 | 0.712 0.656 0.655 | 7 | 7.469 | -0.469 | 15.02 | 1.53 |
| F32 | 1 | 0.745 0.141 0.324 | 7 | 7.709 | -0.709 | 12.44 | 1.44 |

For an error bar the charges were found again in r²SCAN with lighter settings: 500 eV, a 2×2×1 mesh, a grid of 72×90×180 points and no rVV10.

```
* Integrated atomic properties
# Integrable properties 1 to 4
# Id   cp   ncp   Name  Z   mult     Volume            Pop             Lap          electrons
  1    1    1      F    9   --   9.20314328E+01  9.51754390E+00  1.01848648E-01  7.62755893E+00
  2    2    2      F    9   --   8.55986930E+01  9.54165154E+00  4.58061626E-01  7.62091090E+00
  3    3    3      F    9   --   1.01330618E+02  9.49985797E+00  3.43223008E-01  7.48945090E+00
  4    4    4      F    9   --   9.29562194E+01  9.69404462E+00  8.44066622E-01  7.73519135E+00
  5    5    5      F    9   --   8.99241493E+01  9.91744633E+00 -8.11193070E-01  7.69240966E+00
  6    6    6      F    9   --   9.05579273E+01  9.66534219E+00 -3.90390114E+00  7.67171956E+00
  7    7    7      F    9   --   8.44962100E+01  9.54120663E+00 -1.21650618E+00  7.58196111E+00
  8    8    8      F    9   --   9.25233802E+01  9.75749457E+00  2.27606058E-01  7.69240398E+00
  9    9    9      F    9   --   8.64616614E+01  9.61004177E+00 -9.14578801E-01  7.67092335E+00
  10   10   10     F    9   --   8.81067173E+01  9.76601374E+00  2.37517069E+00  7.70215881E+00
  11   11   11     F    9   --   9.96161184E+01  9.57626083E+00  6.54814155E-02  7.47423452E+00
  12   12   12     F    9   --   1.03470096E+02  9.56743593E+00  4.75245021E+00  7.62855026E+00
  13   13   13     F    9   --   8.90733683E+01  9.66879187E+00 -2.58966658E-01  7.65424586E+00
  14   14   14     F    9   --   8.79770669E+01  9.70656069E+00 -1.23699101E+00  7.73323244E+00
  15   15   15     F    9   --   8.97170575E+01  9.64187854E+00  1.03145717E+00  7.70016006E+00
  16   16   16     F    9   --   1.03194179E+02  9.47393187E+00  1.82423117E+00  7.45011218E+00
  17   17   17     F    9   --   9.25132206E+01  1.00553161E+01  1.05019888E+00  7.76238832E+00
  18   18   18     F    9   --   9.06227587E+01  9.38318382E+00 -3.17657919E+00  7.46665353E+00
  19   19   19     F    9   --   9.23846833E+01  9.85950203E+00  2.44834165E+00  7.67859109E+00
  20   20   20     F    9   --   9.84032328E+01  9.42164870E+00 -1.65591851E+00  7.45497509E+00
  21   21   21     F    9   --   1.08761880E+02  9.57053420E+00 -8.42391781E-02  7.57488182E+00
  22   22   22     F    9   --   9.00693773E+01  9.79784971E+00  1.12765111E+00  7.66895533E+00
  23   23   23     F    9   --   8.75222070E+01  9.77978176E+00  1.42317920E-01  7.68562345E+00
  24   24   24     F    9   --   9.81952491E+01  9.39543233E+00  4.62672867E-01  7.51515341E+00
  25   25   25     F    9   --   8.89266753E+01  9.54876431E+00 -2.45174023E-01  7.64342539E+00
  26   26   26     F    9   --   9.80160369E+01  9.36655416E+00  1.24975886E-02  7.46001935E+00
  27   27   27     F    9   --   9.43437097E+01  9.57076985E+00 -3.96360332E-01  7.66970596E+00
  28   28   28     F    9   --   9.28258724E+01  9.75399541E+00 -4.48375362E-01  7.68207633E+00
  29   29   29     F    9   --   1.01040682E+02  9.59196643E+00  7.06647873E-01  7.52189040E+00
  30   30   30     F    9   --   8.72388712E+01  9.67648133E+00  3.63965010E-01  7.69144155E+00
  31   31   31     F    9   --   1.01311622E+02  9.61997383E+00  5.90428029E-01  7.46561251E+00
  32   32   32     F    9   --   8.39687397E+01  9.63947652E+00 -2.51323217E-01  7.70980756E+00
  33   33   33     V    23  --   4.01211682E+01  2.11612056E+01 -1.38009269E+00  1.04179066E+01
  34   34   34     V    23  --   3.96640078E+01  2.41511479E+01 -2.03925935E+00  1.04080798E+01
  35   35   35     V    23  --   3.99131426E+01  1.94349945E+01 -1.26707668E-01  1.04172909E+01
  36   36   36     Dy   66  --   8.96382301E+01  6.16542261E+01 -5.15761290E-01  6.65864979E+00
  37   37   37     Dy   66  --   8.55426076E+01  6.06840627E+01  8.92345655E-01  6.68961785E+00
  38   38   38     Dy   66  --   8.68543260E+01  6.48280825E+01 -6.21112571E-01  6.67808540E+00
  39   39   39     Pb   82  --   8.28268257E+01  7.66463243E+01 -5.00017841E-01  1.34666447E+01
  40   40   40     Pb   82  --   8.72956994E+01  7.36804297E+01 -2.89310178E-02  1.34870191E+01
  41    --   --    ??   --  --   3.49731889E-01  1.77805998E-04 -9.80199923E-03  1.80497035E-04
  42    --   --    ??   --  --   1.70202975E-01  9.90281957E-05  1.12788737E-03  1.00150937E-04
------------------------------------------------------------------------------------------------
  Sum                            3.53555565E+03  7.10417484E+02 -7.54403506E-12  3.22000000E+02
```

critic2 took 3.6 s, reading the grids included, with 16 threads (Intel(R) Xeon(R) Processor).

Then they were found with those settings in the hybrid HSE06.

```
       N       E                     dE             d eps       ncg     rms          rms(c)
DAV:   1    -0.287043368552E+03   -0.28704E+03   -0.73431E+00  2340   0.362E+01    0.462E+00
DAV:   2    -0.286748319756E+03    0.29505E+00   -0.10429E+00  2715   0.105E+01    0.255E+00
DAV:   3    -0.286768803682E+03   -0.20484E-01   -0.17874E-01  2715   0.538E+00    0.245E+00
DAV:   4    -0.286740592843E+03    0.28211E-01   -0.44432E-02  2520   0.269E+00    0.166E+00
DAV:   5    -0.286736036451E+03    0.45564E-02   -0.30108E-02  2625   0.173E+00    0.109E+00
DAV:   6    -0.286733760038E+03    0.22764E-02   -0.39730E-03  1425   0.797E-01    0.798E-01
DAV:   7    -0.286732598523E+03    0.11615E-02   -0.16516E-03  1050   0.530E-01    0.607E-01
DAV:   8    -0.286732215130E+03    0.38339E-03   -0.11959E-03   900   0.368E-01    0.462E-01
DAV:   9    -0.286732019553E+03    0.19558E-03   -0.91242E-04   915   0.314E-01    0.349E-01
DAV:  10    -0.286731960117E+03    0.59436E-04   -0.64810E-04   900   0.285E-01    0.263E-01
DAV:  11    -0.286731948900E+03    0.11216E-04   -0.51573E-04   900   0.251E-01    0.199E-01
DAV:  12    -0.286731957882E+03   -0.89820E-05   -0.38369E-04   900   0.229E-01    0.151E-01
DAV:  13    -0.286731972018E+03   -0.14136E-04   -0.29265E-04   900   0.206E-01    0.115E-01
DAV:  14    -0.286731987573E+03   -0.15555E-04   -0.22701E-04   870   0.177E-01
   1 F= -.28673199E+03 E0= -.28673199E+03  d E =-.124731E-57
```

```
* Integrated atomic properties
# Integrable properties 1 to 4
# Id   cp   ncp   Name  Z   mult     Volume            Pop             Lap          electrons
  1    1    1      F    9   --   9.21522271E+01  9.53375693E+00  8.24837512E-02  7.64375684E+00
  2    2    2      F    9   --   8.56434801E+01  9.55667275E+00  4.13578654E-01  7.63593552E+00
  3    3    3      F    9   --   1.01538821E+02  9.51722100E+00  3.07988361E-01  7.50644442E+00
  4    4    4      F    9   --   9.30586525E+01  9.70324608E+00  1.01004868E+00  7.74446399E+00
  5    5    5      F    9   --   9.01703873E+01  9.92747441E+00 -3.09133779E-01  7.70259833E+00
  6    6    6      F    9   --   9.08696125E+01  9.68063701E+00 -3.64335124E+00  7.68702928E+00
  7    7    7      F    9   --   8.45373633E+01  9.55693415E+00 -1.30328415E+00  7.59761396E+00
  8    8    8      F    9   --   9.28079765E+01  9.76828667E+00  2.50608716E-01  7.70325702E+00
  9    9    9      F    9   --   8.67368952E+01  9.62126706E+00 -9.14799623E-01  7.68223141E+00
  10   10   10     F    9   --   8.83802423E+01  9.77545289E+00  2.26732440E+00  7.71175805E+00
  11   11   11     F    9   --   9.97496099E+01  9.59366593E+00  1.56418878E-01  7.49118426E+00
  12   12   12     F    9   --   1.03698995E+02  9.58417228E+00  4.97168132E+00  7.64519099E+00
  13   13   13     F    9   --   8.91514916E+01  9.68258537E+00 -1.75377548E-01  7.66811405E+00
  14   14   14     F    9   --   8.82742125E+01  9.71743633E+00 -1.13923408E+00  7.74425639E+00
  15   15   15     F    9   --   8.97185047E+01  9.65531230E+00  1.05166302E+00  7.71303097E+00
  16   16   16     F    9   --   1.03427506E+02  9.49147662E+00  1.77853996E+00  7.46721695E+00
  17   17   17     F    9   --   9.27725865E+01  1.00644908E+01  9.87875023E-01  7.77198991E+00
  18   18   18     F    9   --   9.07921256E+01  9.39958376E+00 -3.25611371E+00  7.48304592E+00
  19   19   19     F    9   --   9.27086595E+01  9.86900416E+00  2.41871934E+00  7.68833857E+00
  20   20   20     F    9   --   9.84636387E+01  9.43828337E+00 -1.77609311E+00  7.47128354E+00
  21   21   21     F    9   --   1.09138800E+02  9.58210756E+00 -4.56103563E-02  7.58619293E+00
  22   22   22     F    9   --   9.03159650E+01  9.80921117E+00  1.24698424E+00  7.68036739E+00
  23   23   23     F    9   --   8.77423039E+01  9.79123764E+00  1.45004626E-01  7.69707539E+00
  24   24   24     F    9   --   9.83067736E+01  9.41447064E+00  5.21211625E-01  7.53377672E+00
  25   25   25     F    9   --   8.90080770E+01  9.56355079E+00 -2.76245764E-01  7.65820676E+00
  26   26   26     F    9   --   9.81480257E+01  9.38457885E+00  9.19284194E-03  7.47780015E+00
  27   27   27     F    9   --   9.46112303E+01  9.58321024E+00 -3.59264875E-01  7.68204433E+00
  28   28   28     F    9   --   9.27633990E+01  9.76900055E+00 -4.37645414E-01  7.69643682E+00
  29   29   29     F    9   --   1.01153745E+02  9.61066387E+00  6.97171616E-01  7.54024894E+00
  30   30   30     F    9   --   8.75474975E+01  9.68743458E+00  2.35209630E-01  7.70263110E+00
  31   31   31     F    9   --   1.01541332E+02  9.63803349E+00  6.47515645E-01  7.48341082E+00
  32   32   32     F    9   --   8.43844304E+01  9.65160462E+00 -2.27090435E-01  7.72210786E+00
  33   33   33     V    23  --   3.96345741E+01  2.10685314E+01 -1.41507575E+00  1.03253334E+01
  34   34   34     V    23  --   3.91754914E+01  2.40569273E+01 -2.12327382E+00  1.03132103E+01
  35   35   35     V    23  --   3.94421876E+01  1.93443064E+01 -2.33573982E-01  1.03253752E+01
  36   36   36     Dy   66  --   8.93900604E+01  6.16342949E+01 -5.44370554E-01  6.63941704E+00
  37   37   37     Dy   66  --   8.53356037E+01  6.06647118E+01  8.66219722E-01  6.67093650E+00
  38   38   38     Dy   66  --   8.66273584E+01  6.48089590E+01 -5.66943560E-01  6.65965326E+00
  39   39   39     Pb   82  --   8.08832957E+01  7.65894126E+01 -1.18539009E+00  1.34108511E+01
  40   40   40     Pb   82  --   8.52068896E+01  7.36285126E+01 -1.26988112E-01  1.34359167E+01
  41    --   --    ??   --  --   3.50386791E-01  1.61592284E-04 -1.04691339E-02  1.62635928E-04
  42    --   --    ??   --  --   1.95239486E-01  1.03446806E-04  3.88904082E-03  1.03850529E-04
------------------------------------------------------------------------------------------------
  Sum                            3.53555565E+03  7.10417985E+02 -5.35554153E-12  3.22000000E+02
```

The error bar is the root of the sum of the squares of the two changes in each element's mean. It covers the settings and the choice between these two functionals, and not the choice of how to divide space.

| Element | First run (e) | Lighter settings (e) | HSE06 (e) | ± |
| --- | --- | --- | --- | --- |
| Dy | +2.322 | +2.325 | +2.343 | 0.019 |
| V | +2.597 | +2.586 | +2.679 | 0.094 |
| Pb | +2.522 | +2.523 | +2.577 | 0.053 |
| F | -0.619 | -0.618 | -0.632 | 0.014 |

Hirshfeld's rule divides space otherwise. It shares the density at each point among the atoms in proportion to their free, neutral densities, and usually gives smaller charges. Here it was applied to the smooth valence density of the first run.

```
* Integrated atomic properties
# Integrable properties 1 to 4
# Id   cp   ncp   Name  Z   mult     Volume            Pop             Lap          electrons
  1    1    1      F    9   --   6.43249565E+01  9.14385773E+00 -1.92724248E+00  7.17567846E+00
  2    2    2      F    9   --   6.03445572E+01  9.11771743E+00 -1.96610173E+00  7.16153437E+00
  3    3    3      F    9   --   7.52181257E+01  9.21567101E+00 -1.53445319E+00  7.12812518E+00
  4    4    4      F    9   --   6.28549335E+01  9.26081583E+00 -1.95811240E+00  7.26190316E+00
  5    5    5      F    9   --   6.24195663E+01  9.30330723E+00 -2.02569448E+00  7.20797067E+00
  6    6    6      F    9   --   6.29864405E+01  9.18473313E+00 -2.08131093E+00  7.17721184E+00
  7    7    7      F    9   --   6.18505010E+01  9.11137805E+00 -1.86986502E+00  7.14610906E+00
  8    8    8      F    9   --   6.37615338E+01  9.23320014E+00 -1.99738876E+00  7.21519944E+00
  9    9    9      F    9   --   6.11320221E+01  9.20797248E+00 -1.99202300E+00  7.19896746E+00
  10   10   10     F    9   --   6.07384692E+01  9.18028083E+00 -2.04283347E+00  7.21380458E+00
  11   11   11     F    9   --   7.67475062E+01  9.07986244E+00 -1.44744039E+00  7.12311740E+00
  12   12   12     F    9   --   6.90058737E+01  9.14317240E+00 -1.90726826E+00  7.17404201E+00
  13   13   13     F    9   --   6.16528162E+01  9.15713836E+00 -2.01877034E+00  7.17769480E+00
  14   14   14     F    9   --   6.00511869E+01  9.19662956E+00 -2.14156444E+00  7.22088250E+00
  15   15   15     F    9   --   6.18339872E+01  9.35952401E+00 -2.05630109E+00  7.21543592E+00
  16   16   16     F    9   --   7.56364221E+01  9.03461946E+00 -1.49357326E+00  7.09381285E+00
  17   17   17     F    9   --   6.08101587E+01  9.25335421E+00 -2.09385010E+00  7.25822490E+00
  18   18   18     F    9   --   6.95048469E+01  9.06775597E+00 -1.50410872E+00  7.10780005E+00
  19   19   19     F    9   --   6.25050817E+01  9.36122364E+00 -2.05509366E+00  7.18960272E+00
  20   20   20     F    9   --   7.49988076E+01  9.07444120E+00 -1.41773263E+00  7.11152202E+00
  21   21   21     F    9   --   7.91653964E+01  9.18225691E+00 -1.50280859E+00  7.19658433E+00
  22   22   22     F    9   --   6.37745595E+01  9.24219549E+00 -1.93686076E+00  7.20611382E+00
  23   23   23     F    9   --   6.23172638E+01  9.20314412E+00 -1.98734182E+00  7.21241277E+00
  24   24   24     F    9   --   7.30151590E+01  9.16633729E+00 -1.52390166E+00  7.15147428E+00
  25   25   25     F    9   --   6.15904800E+01  9.22052190E+00 -1.99600483E+00  7.17647995E+00
  26   26   26     F    9   --   7.55143505E+01  9.16294434E+00 -1.46845903E+00  7.11361881E+00
  27   27   27     F    9   --   6.70766308E+01  9.29603348E+00 -1.92933479E+00  7.20687799E+00
  28   28   28     F    9   --   6.37473650E+01  9.18689449E+00 -1.96082235E+00  7.21238877E+00
  29   29   29     F    9   --   7.38859371E+01  9.17530930E+00 -1.53258182E+00  7.15609908E+00
  30   30   30     F    9   --   6.06838749E+01  9.20551482E+00 -2.02550590E+00  7.20784580E+00
  31   31   31     F    9   --   7.75848152E+01  9.11029105E+00 -1.46657136E+00  7.11360961E+00
  32   32   32     F    9   --   5.83486876E+01  9.21427286E+00 -2.11849690E+00  7.20887069E+00
  33   33   33     V    23  --   1.57683293E+02  2.13168255E+01  7.85019087E+00  1.23030790E+01
  34   34   34     V    23  --   1.47433111E+02  2.67675948E+01  7.73179317E+00  1.22934381E+01
  35   35   35     V    23  --   1.56234129E+02  2.14954592E+01  7.91266322E+00  1.23216412E+01
  36   36   36     Dy   66  --   2.07962971E+02  6.28931421E+01  7.16824456E+00  8.29011055E+00
  37   37   37     Dy   66  --   1.94524669E+02  6.29402725E+01  7.20646645E+00  8.36398515E+00
  38   38   38     Dy   66  --   1.98057054E+02  6.35479650E+01  7.16640955E+00  8.33840892E+00
  39   39   39     Pb   82  --   1.64816071E+02  8.85184417E+01  6.99854103E+00  1.51838752E+01
  40   40   40     Pb   82  --   1.83762043E+02  8.33394670E+01  6.94510932E+00  1.51844457E+01
------------------------------------------------------------------------------------------------
  Sum                            3.53555565E+03  7.24871539E+02 -2.92274649E-10  3.21999999E+02
```

critic2 took 14.5 s, reading the grids included, with 16 threads (AMD EPYC).

| Element | Valence | Mean N | Hirshfeld charge (e) | Bader charge (e) |
| --- | --- | --- | --- | --- |
| Dy | 9 | 8.331 | +0.669 | +2.322 |
| V | 13 | 12.306 | +0.694 | +2.597 |
| Pb | 16 | 15.184 | +0.816 | +2.522 |
| F | 7 | 7.179 | -0.179 | -0.619 |

The nominal charges are oxidation states that were assumed with the composition, and not calculated, so they need not be this structure's. Against them the mean Bader charges are Dy +2.32 for +3 (77%), V +2.60 for +5 (52%), Pb +2.52 for +4 (63%) and F -0.62 for -1 (62%).

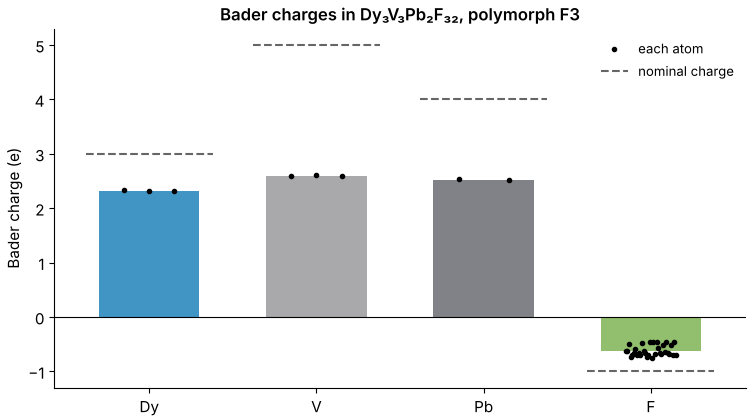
The Bader charge of each atom (dots) and each element's mean (bars), with the assumed nominal charges (dashed).

Neighbours are pairs with no third atom in the sphere that they span, and within 1.2 times either atom's nearest distance, with each distance scaled by the two covalent radii. A contact with under a fifth of the density of the densest one between the same elements is left out, as is one whose line dips twice. Along each pair's straight line the density of all electrons was interpolated, and its least value found. That lies close to the bond critical point of an unbent bond. It is low where closed shells touch, and higher where electrons are shared. Its place divides the distance into two radii.

| Pair | Distance (Å) | In the cell | Least density (e/Å³) | First radius (Å) | Second radius (Å) |
| --- | --- | --- | --- | --- | --- |
| V1–F16 | 1.696 | 1 | 1.305 | 0.86 | 0.83 |
| V2–F20 | 1.705 | 1 | 1.275 | 0.87 | 0.84 |
| V1–F31 | 1.709 | 1 | 1.260 | 0.87 | 0.84 |
| V1–F26 | 1.711 | 1 | 1.256 | 0.87 | 0.84 |
| V3–F11 | 1.712 | 1 | 1.251 | 0.87 | 0.84 |
| V2–F18 | 1.714 | 1 | 1.244 | 0.87 | 0.84 |
| V3–F3 | 1.715 | 1 | 1.233 | 0.87 | 0.84 |
| V3–F24 | 1.740 | 1 | 1.149 | 0.89 | 0.85 |
| V3–F29 | 1.743 | 1 | 1.143 | 0.89 | 0.85 |
| V2–F7 | 1.782 | 1 | 1.007 | 0.91 | 0.87 |
| V2–F2 | 1.816 | 1 | 0.908 | 0.93 | 0.89 |
| V1–F1 | 1.836 | 1 | 0.861 | 0.94 | 0.90 |
| V2–F12 | 1.836 | 1 | 0.866 | 0.94 | 0.90 |
| V1–F25 | 1.838 | 1 | 0.851 | 0.94 | 0.90 |
| V2–F13 | 1.865 | 1 | 0.789 | 0.95 | 0.91 |
| V3–F28 | 1.913 | 1 | 0.690 | 0.96 | 0.96 |
| V3–F15 | 1.941 | 1 | 0.636 | 0.97 | 0.97 |
| V1–F6 | 1.972 | 1 | 0.582 | 0.99 | 0.99 |
| Pb2–F21 | 1.978 | 1 | 0.883 | 1.07 | 0.91 |
| Pb2–F19 | 2.068 | 1 | 0.694 | 1.12 | 0.95 |
| Pb1–F9 | 2.090 | 1 | 0.664 | 1.13 | 0.96 |
| Pb1–F22 | 2.100 | 1 | 0.649 | 1.13 | 0.97 |
| Pb2–F23 | 2.102 | 1 | 0.638 | 1.14 | 0.97 |
| Pb2–F27 | 2.102 | 1 | 0.642 | 1.14 | 0.97 |
| Pb2–F10 | 2.103 | 1 | 0.630 | 1.14 | 0.97 |
| Pb1–F5 | 2.111 | 1 | 0.622 | 1.14 | 0.97 |
| Pb1–F8 | 2.126 | 1 | 0.597 | 1.15 | 0.98 |
| Pb1–F30 | 2.143 | 1 | 0.581 | 1.14 | 1.01 |
| Pb2–F6 | 2.167 | 1 | 0.534 | 1.17 | 1.00 |
| Pb1–F32 | 2.171 | 1 | 0.542 | 1.17 | 1.00 |
| Pb1–F14 | 2.233 | 1 | 0.469 | 1.18 | 1.05 |
| Dy1–F4 | 2.140 | 1 | 0.566 | 1.16 | 0.98 |
| Dy3–F4 | 2.156 | 1 | 0.539 | 1.16 | 0.99 |
| Dy1–F8 | 2.190 | 1 | 0.486 | 1.18 | 1.01 |
| Dy2–F17 | 2.191 | 1 | 0.494 | 1.18 | 1.01 |
| Dy2–F30 | 2.196 | 1 | 0.492 | 1.19 | 1.01 |
| Dy3–F10 | 2.197 | 1 | 0.475 | 1.19 | 1.01 |
| Dy2–F23 | 2.219 | 1 | 0.453 | 1.20 | 1.02 |
| Dy1–F15 | 2.225 | 1 | 0.444 | 1.20 | 1.02 |
| Dy2–F27 | 2.233 | 1 | 0.442 | 1.21 | 1.03 |
| Dy3–F13 | 2.240 | 1 | 0.418 | 1.21 | 1.03 |
| Dy1–F5 | 2.242 | 1 | 0.422 | 1.21 | 1.03 |
| Dy3–F17 | 2.246 | 1 | 0.426 | 1.21 | 1.03 |
| Dy3–F19 | 2.252 | 1 | 0.404 | 1.22 | 1.04 |
| Dy1–F28 | 2.262 | 1 | 0.403 | 1.22 | 1.04 |
| Dy3–F22 | 2.262 | 1 | 0.411 | 1.22 | 1.04 |
| Dy2–F25 | 2.268 | 1 | 0.385 | 1.22 | 1.04 |
| Dy2–F32 | 2.280 | 1 | 0.393 | 1.23 | 1.05 |
| Dy3–F9 | 2.290 | 1 | 0.380 | 1.24 | 1.05 |
| Dy2–F14 | 2.328 | 1 | 0.350 | 1.23 | 1.09 |
| Dy1–F2 | 2.359 | 1 | 0.300 | 1.27 | 1.09 |
| Dy2–F1 | 2.364 | 1 | 0.300 | 1.28 | 1.09 |
| Dy1–F7 | 2.441 | 1 | 0.240 | 1.29 | 1.15 |
| Dy1–F12 | 2.555 | 1 | 0.181 | 1.35 | 1.20 |
| Dy3–F14 | 2.599 | 1 | 0.169 | 1.38 | 1.22 |

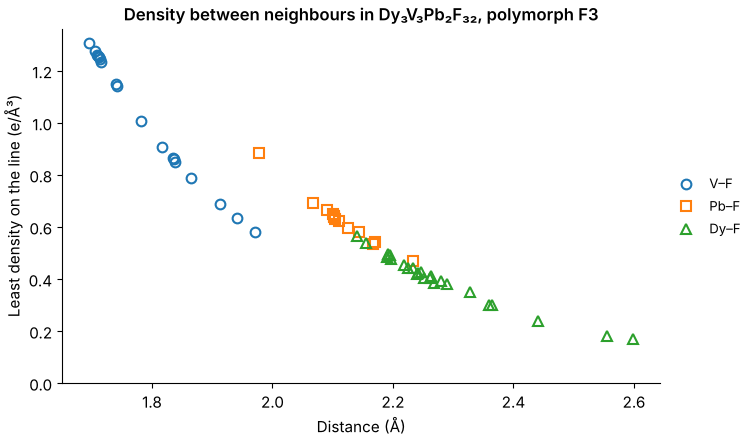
The least electron density on the straight line between each pair of neighbours, against their distance.

This is the density in e/Å³ along the densest contact of each pair of elements, against the share of the way from the first atom to the second.

| Share | V–F, 1.70 Å | Pb–F, 1.98 Å | Dy–F, 2.14 Å |
| --- | --- | --- | --- |
| 0.15 | 21.8 | 79.6 | 68.4 |
| 0.20 | 13.1 | 27.1 | 20.5 |
| 0.25 | 9.62 | 14.7 | 8.26 |
| 0.30 | 6.21 | 7.84 | 4.45 |
| 0.35 | 3.73 | 4.06 | 2.55 |
| 0.40 | 2.28 | 2.18 | 1.47 |
| 0.45 | 1.56 | 1.31 | 0.879 |
| 0.50 | 1.31 | 0.955 | 0.617 |
| 0.55 | 1.4 | 0.887 | 0.571 |
| 0.60 | 1.77 | 1.04 | 0.702 |
| 0.65 | 2.48 | 1.44 | 1.05 |
| 0.70 | 3.62 | 2.18 | 1.75 |
| 0.75 | 5.4 | 3.47 | 3.01 |
| 0.80 | 7.9 | 5.56 | 5.22 |
| 0.85 | 11.1 | 8.5 | 8.66 |

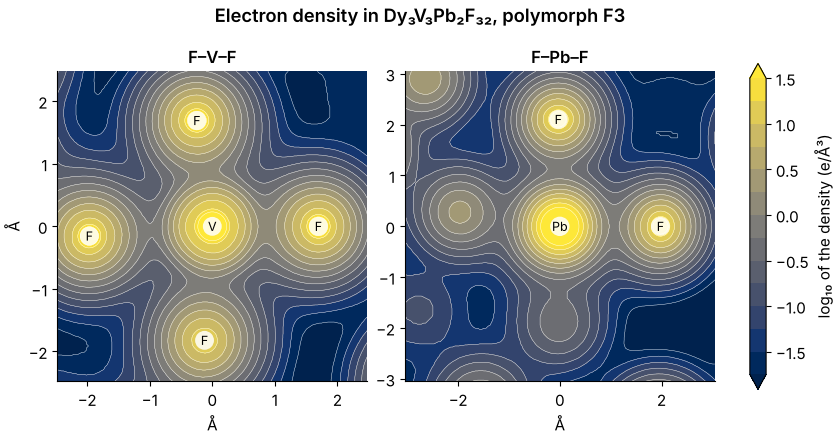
The density of all electrons in planes through F–V–F and F–Pb–F, with contours a quarter of a decade apart. Atoms within 0.35 Å of a plane are labelled.

The electron localisation function, ELF, is near 1 where electrons pair, 0.5 in a uniform gas, and near 0 between closed shells. It was found from the smooth valence orbitals on a grid of 36×48×84 points, so it is only qualitative near a nucleus, and means nothing inside the cores. These are its values along the same lines.

| Share | V–F | Pb–F | Dy–F |
| --- | --- | --- | --- |
| 0.25 | 0.77 | 0.23 | 0.19 |
| 0.30 | 0.75 | 0.14 | 0.29 |
| 0.35 | 0.64 | 0.18 | 0.31 |
| 0.40 | 0.45 | 0.26 | 0.26 |
| 0.45 | 0.27 | 0.32 | 0.19 |
| 0.50 | 0.23 | 0.33 | 0.17 |
| 0.55 | 0.38 | 0.34 | 0.24 |
| 0.60 | 0.59 | 0.46 | 0.44 |
| 0.65 | 0.75 | 0.64 | 0.68 |
| 0.70 | 0.79 | 0.74 | 0.80 |
| 0.75 | 0.77 | 0.74 | 0.83 |

| Pair | Mean ELF where the density is least |
| --- | --- |
| V–F | 0.21 |
| Pb–F | 0.23 |
| Dy–F | 0.14 |

Its maxima above 0.6 that lie over 0.45 Å from every nucleus mark bonding pairs, lone pairs, or the closed outer shell of an anion or a cation. One this close to a heavy atom can lie inside its core. In a void with almost no density the function is unreliable. Those over 0.5 Å beyond the nearest atom's covalent radius aren't listed. This is the highest beside each site.

| Nearest site | ELF | Fractional position | Distance (Å) | Next nearest | Its distance (Å) |
| --- | --- | --- | --- | --- | --- |
| F21 | 0.86 | 0.500 0.000 0.536 | 0.56 | Pb2 | 2.13 |
| F22 | 0.86 | 0.417 0.896 0.131 | 0.54 | F18 | 2.10 |
| F6 | 0.86 | 0.972 0.688 0.488 | 0.55 | V1 | 2.19 |
| F9 | 0.86 | 0.583 0.458 0.119 | 0.53 | Pb1 | 2.22 |
| F27 | 0.86 | 0.111 0.021 0.488 | 0.55 | Pb2 | 2.26 |
| F19 | 0.86 | 0.639 0.729 0.286 | 0.58 | Pb2 | 2.21 |
| F5 | 0.86 | 0.778 0.104 0.107 | 0.57 | Pb1 | 2.30 |
| F30 | 0.86 | 0.583 0.479 0.321 | 0.58 | F19 | 2.10 |
| F8 | 0.86 | 0.194 0.104 0.060 | 0.52 | F7 | 2.25 |
| F23 | 0.86 | 0.306 0.667 0.464 | 0.57 | Pb2 | 2.18 |
| F24 | 0.86 | 0.083 0.875 0.845 | 0.55 | V3 | 2.17 |
| F26 | 0.86 | 0.250 0.708 0.631 | 0.55 | V1 | 2.12 |
| F31 | 0.86 | 0.639 0.688 0.643 | 0.54 | V1 | 2.12 |
| F32 | 0.85 | 0.722 0.062 0.310 | 0.56 | F19 | 2.23 |
| F10 | 0.85 | 0.278 0.875 0.381 | 0.56 | Pb2 | 2.20 |
| F3 | 0.85 | 0.056 0.083 0.643 | 0.55 | V3 | 2.04 |
| F18 | 0.85 | 0.306 0.792 0.988 | 0.53 | V2 | 2.04 |
| F2 | 0.85 | 0.417 0.438 0.964 | 0.57 | V2 | 2.11 |
| F20 | 0.85 | 0.528 0.646 0.798 | 0.54 | V2 | 2.08 |
| F29 | 0.85 | 0.389 0.396 0.762 | 0.56 | F20 | 2.06 |
| F11 | 0.85 | 0.583 0.979 0.750 | 0.55 | V3 | 2.12 |
| F14 | 0.85 | 0.083 0.125 0.226 | 0.59 | Pb1 | 2.39 |
| F13 | 0.85 | 0.778 0.854 0.095 | 0.55 | V2 | 2.08 |
| F16 | 0.85 | 0.806 0.292 0.690 | 0.55 | V1 | 2.16 |
| F15 | 0.85 | 0.500 0.208 0.929 | 0.55 | V3 | 2.18 |
| F28 | 0.85 | 0.083 0.271 0.821 | 0.58 | V3 | 2.06 |
| F25 | 0.85 | 0.889 0.312 0.488 | 0.57 | V1 | 2.11 |
| F7 | 0.85 | 0.861 0.958 0.905 | 0.51 | V2 | 2.08 |
| F1 | 0.85 | 0.528 0.292 0.512 | 0.52 | V1 | 2.10 |
| F12 | 0.85 | 0.806 0.562 0.893 | 0.58 | V2 | 2.00 |
| F4 | 0.85 | 0.194 0.583 0.095 | 0.54 | F2 | 2.30 |
| F17 | 0.84 | 0.972 0.417 0.250 | 0.55 | F9 | 2.30 |
| V3 | 0.82 | 0.222 0.125 0.786 | 0.50 | F28 | 1.43 |
| V1 | 0.81 | 0.861 0.542 0.571 | 0.47 | F6 | 1.51 |
| V2 | 0.80 | 0.667 0.688 0.940 | 0.47 | F12 | 1.37 |

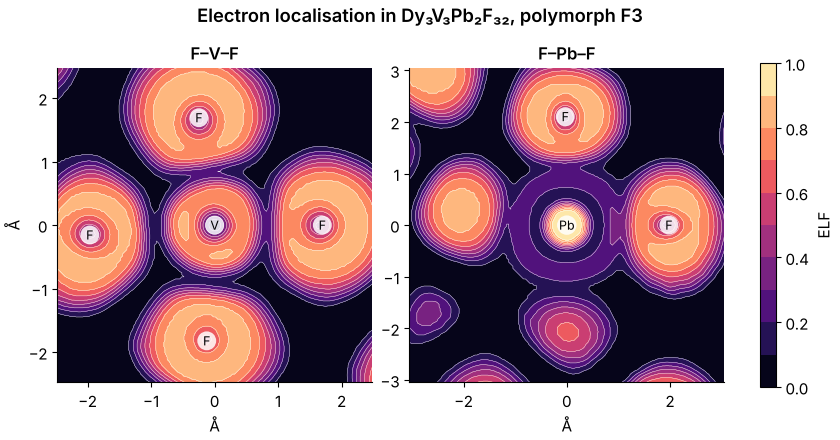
The electron localisation function of the valence electrons in planes through F–V–F and F–Pb–F. Atoms within 0.35 Å of a plane are labelled, and values inside their cores mean nothing. Any specks or ragged edges where the density is low are numerical noise.

VASP averages an electron's electrostatic energy in the smooth density over a small sphere round each nucleus. Between atoms of one element, a lower energy tends to bind the core electrons more tightly. It isn't a core level, which also feels exchange and correlation, and the true shape of the atom's own shells inside its sphere. So calculated core levels can split by more or less. These are VASP's values in eV, with the atoms in order of atomic number.

```
 average (electrostatic) potential at core
       1-121.4990       2-121.6593       3-121.7483       4-120.2340       5-120.7866
       6-121.3426       7-121.8187       8-120.7323       9-120.6618      10-120.8753
      11-121.6923      12-121.3965      13-121.4123      14-120.8449      15-120.8817
      16-122.3684      17-120.4424      18-121.8487      19-121.2197      20-122.0346
      21-120.3821      22-120.6801      23-120.7694      24-121.2486      25-121.6342
      26-121.9968      27-120.9652      28-120.9216      29-121.2118      30-120.9232
      31-122.1380      32-121.0879      33-109.5303      34-109.5030      35-109.0517
      36 -40.3979      37 -40.0787      38 -39.9869      39 -60.2397      40 -60.1993
```

| Site | Energy at the core (eV) | Below the element's mean (eV) | Madelung potential of the Bader charges (V) | Of the nominal charges (V) |
| --- | --- | --- | --- | --- |
| Dy1 | -40.398 | +0.24 | -20.80 | -27.88 |
| Dy2 | -40.079 | -0.08 | -20.01 | -26.53 |
| Dy3 | -39.987 | -0.17 | -20.69 | -27.45 |
| V1 | -109.530 | +0.17 | -25.57 | -48.41 |
| V2 | -109.503 | +0.14 | -25.99 | -48.13 |
| V3 | -109.052 | -0.31 | -26.21 | -49.36 |
| Pb1 | -60.240 | +0.02 | -22.52 | -34.44 |
| Pb2 | -60.199 | -0.02 | -22.48 | -35.23 |
| F1 | -121.499 | +0.27 | +8.88 | +15.19 |
| F2 | -121.659 | +0.43 | +8.93 | +15.64 |
| F3 | -121.748 | +0.52 | +6.43 | +13.13 |
| F4 | -120.234 | -1.00 | +8.93 | +11.30 |
| F5 | -120.787 | -0.45 | +8.55 | +12.55 |
| F6 | -121.343 | +0.11 | +9.40 | +16.07 |
| F7 | -121.819 | +0.59 | +8.22 | +14.93 |
| F8 | -120.732 | -0.50 | +8.32 | +11.99 |
| F9 | -120.662 | -0.57 | +8.28 | +12.56 |
| F10 | -120.875 | -0.36 | +9.29 | +13.48 |
| F11 | -121.692 | +0.46 | +5.81 | +12.15 |
| F12 | -121.397 | +0.16 | +8.38 | +14.62 |
| F13 | -121.412 | +0.18 | +9.10 | +15.54 |
| F14 | -120.845 | -0.39 | +9.68 | +13.64 |
| F15 | -120.882 | -0.35 | +9.35 | +14.58 |
| F16 | -122.368 | +1.14 | +6.33 | +13.54 |
| F17 | -120.442 | -0.79 | +9.95 | +13.18 |
| F18 | -121.849 | +0.62 | +6.20 | +14.09 |
| F19 | -121.220 | -0.01 | +8.92 | +13.35 |
| F20 | -122.035 | +0.80 | +5.98 | +12.88 |
| F21 | -120.382 | -0.85 | +5.31 | +8.63 |
| F22 | -120.680 | -0.55 | +7.94 | +11.99 |
| F23 | -120.769 | -0.46 | +8.76 | +12.92 |
| F24 | -121.249 | +0.02 | +6.34 | +12.91 |
| F25 | -121.634 | +0.40 | +9.47 | +15.90 |
| F26 | -121.997 | +0.76 | +6.12 | +12.94 |
| F27 | -120.965 | -0.27 | +8.36 | +12.04 |
| F28 | -120.922 | -0.31 | +8.69 | +13.56 |
| F29 | -121.212 | -0.02 | +6.45 | +12.95 |
| F30 | -120.923 | -0.31 | +9.45 | +14.22 |
| F31 | -122.138 | +0.90 | +6.35 | +13.18 |
| F32 | -121.088 | -0.15 | +9.76 | +14.53 |

The Madelung potentials are Ewald sums over point charges at the other nuclei. A higher one binds electrons more tightly, but it leaves out the atom's own charge and the shapes of its neighbours, so it need not follow small shifts. Their energy, E = ½ Σ qV, is -7.77 eV per atom with the Bader charges and -21.05 with the nominal ones.

## Thermal expansion and heat capacity of polymorph F3

The phonons here are calculated in the learned interatomic potential that was used for the structure search.

A harmonic crystal doesn't expand. A real one does because its frequencies change with strain, so that straining it can lower the phonons' free energy at the cost of some elastic energy. Two routes are taken. The first expands to first order about the static structure, which gives every direction. The second finds the least of the free energy over several volumes, which also gives the bulk modulus against temperature, but it keeps the static shape of the cell at each volume. Neither includes the change of frequency that the phonons' own amplitudes bring.

Polymorph F3's values are those of ordering F3-1 (P1, 40 atoms) alone. It stands for 100% of the weight at 300 K, which is its own and that of any other orderings that weren't calculated and are assigned to it. It is periodic, so disorder among the sites isn't included.

### Polymorph F3

The ordering (P1, 40 atoms) was taken from DFT and relaxed again in the learned potential, since phonons need a structure at rest in the forces that are used. Its volume went from 13.098 to 13.374 Å³ per atom, a change of 2.1%, and the furthest that an atom moved within the cell was 0.226 Å. The conventional cell is then a = 5.483, b = 7.455 and c = 14.180 Å, with α = 96.7°, β = 99.4° and γ = 108.0°.

The force constants come from moving each of the 40 atoms of the primitive cell by ±0.02 Å along three axes, in a supercell of 400 atoms whose shortest repeat is 18.1 Å. On a mesh of 12×8×4 wave vectors, which avoids Γ, the frequencies reach 24.69 THz and average 8.92 THz. As interpolated, the lowest is imaginary, at 0.09i THz, and the 0.00% of the modes that are imaginary or under 0.1 THz are left out of every sum.

The softest interpolated modes were calculated again in supercells that hold their wave vectors, which are given in the conventional cell's reciprocal axes.

| q | Atoms in the supercell | Lowest mode as interpolated (THz) | Calculated directly (THz) |
| --- | --- | --- | --- |
| (−1/14, 1/14, 1/7) | 560 | 0.12i | 0.26 |

The mesh's modes are spread as follows, per atom of the crystal. Each mode is divided among the elements by their shares of its kinetic energy.

| Frequency (THz) | All | F | V | Dy | Pb |
| --- | --- | --- | --- | --- | --- |
| 0.00 to 0.82 | 0.0146 | 0.0053 | 0.0013 | 0.0043 | 0.0037 |
| 0.82 to 1.65 | 0.1134 | 0.0539 | 0.0105 | 0.0243 | 0.0247 |
| 1.65 to 2.47 | 0.1956 | 0.1198 | 0.0178 | 0.0302 | 0.0277 |
| 2.47 to 3.29 | 0.2271 | 0.1545 | 0.0164 | 0.0316 | 0.0246 |
| 3.29 to 4.11 | 0.1935 | 0.1356 | 0.0095 | 0.0334 | 0.0149 |
| 4.11 to 4.94 | 0.1986 | 0.1449 | 0.0078 | 0.0347 | 0.0112 |
| 4.94 to 5.76 | 0.1837 | 0.1535 | 0.0035 | 0.0186 | 0.0081 |
| 5.76 to 6.58 | 0.1624 | 0.1391 | 0.0032 | 0.0139 | 0.0061 |
| 6.58 to 7.41 | 0.1491 | 0.1335 | 0.0027 | 0.0088 | 0.0041 |
| 7.41 to 8.23 | 0.1186 | 0.1034 | 0.0033 | 0.0076 | 0.0042 |
| 8.23 to 9.05 | 0.1439 | 0.1217 | 0.0141 | 0.0044 | 0.0037 |
| 9.05 to 9.88 | 0.2707 | 0.2323 | 0.0298 | 0.0053 | 0.0033 |
| 9.88 to 10.70 | 0.1743 | 0.1551 | 0.0152 | 0.0027 | 0.0014 |
| 10.70 to 11.52 | 0.0556 | 0.0501 | 0.0044 | 0.0008 | 0.0003 |
| 11.52 to 12.34 | 0.0572 | 0.0558 | 0.0002 | 0.0009 | 0.0003 |
| 12.34 to 13.17 | 0.0934 | 0.0908 | 0.0009 | 0.0011 | 0.0005 |
| 13.17 to 13.99 | 0.0893 | 0.0853 | 0.0020 | 0.0007 | 0.0014 |
| 13.99 to 14.81 | 0.0904 | 0.0850 | 0.0021 | 0.0003 | 0.0030 |
| 14.81 to 15.64 | 0.0389 | 0.0358 | 0.0009 | 0.0001 | 0.0021 |
| 15.64 to 16.46 | 0.0253 | 0.0233 | 0.0012 | 0.0001 | 0.0007 |
| 16.46 to 17.28 | 0.0568 | 0.0540 | 0.0015 | 0.0005 | 0.0008 |
| 17.28 to 18.10 | 0.0491 | 0.0454 | 0.0024 | 0.0002 | 0.0010 |
| 18.10 to 18.93 | 0.0486 | 0.0440 | 0.0025 | 0.0001 | 0.0020 |
| 18.93 to 19.75 | 0.0135 | 0.0095 | 0.0040 | 0.0000 | 0.0000 |
| 19.75 to 20.57 | 0.0331 | 0.0285 | 0.0045 | 0.0000 | 0.0000 |
| 20.57 to 21.40 | 0.0034 | 0.0027 | 0.0007 | 0.0000 | 0.0000 |
| 21.40 to 22.22 | 0.0018 | 0.0013 | 0.0005 | 0.0000 | 0.0000 |
| 22.22 to 23.04 | 0.0965 | 0.0691 | 0.0274 | 0.0001 | 0.0000 |
| 23.04 to 23.86 | 0.0517 | 0.0345 | 0.0171 | 0.0000 | 0.0000 |
| 23.86 to 24.69 | 0.0500 | 0.0323 | 0.0177 | 0.0000 | 0.0000 |

#### Heat capacity and entropy

With x = hν/kT, a mode adds k·x²eˣ/(eˣ − 1)² to the heat capacity, k[x/(eˣ − 1) − ln(1 − e⁻ˣ)] to the entropy, and hν/2 + kT ln(1 − e⁻ˣ) to the free energy. These are averaged over the mesh, and given per atom. The mean square frequency is 115.58 THz², which corresponds to a Debye temperature of (h/k)·√(5⟨ν²⟩/3) = 666 K.

| T (K) | Free energy (meV) | Energy (meV) | Entropy (k) | Cv (k) | Cv (J/(g K)) |
| --- | --- | --- | --- | --- | --- |
| 0 | 55.35 | 55.35 | 0.0000 | 0.0000 | 0.0000 |
| 30 | 55.26 | 55.56 | 0.1180 | 0.2581 | 0.0516 |
| 40 | 55.12 | 55.85 | 0.2134 | 0.4136 | 0.0827 |
| 50 | 54.89 | 56.28 | 0.3224 | 0.5685 | 0.1137 |
| 75 | 53.87 | 57.90 | 0.6229 | 0.9312 | 0.1863 |
| 100 | 52.20 | 60.26 | 0.9354 | 1.2483 | 0.2497 |
| 125 | 49.85 | 63.24 | 1.2436 | 1.5156 | 0.3032 |
| 150 | 46.85 | 66.75 | 1.5401 | 1.7371 | 0.3475 |
| 200 | 39.01 | 75.00 | 2.0885 | 2.0703 | 0.4141 |
| 250 | 28.94 | 84.44 | 2.5766 | 2.2989 | 0.4598 |
| 300 | 16.88 | 94.71 | 3.0107 | 2.4587 | 0.4918 |
| 350 | 3.06 | 105.57 | 3.3988 | 2.5728 | 0.5146 |
| 400 | −12.35 | 116.84 | 3.7480 | 2.6560 | 0.5313 |
| 450 | −29.19 | 128.42 | 4.0646 | 2.7182 | 0.5437 |
| 500 | −47.34 | 140.24 | 4.3536 | 2.7654 | 0.5532 |
| 600 | −87.11 | 164.38 | 4.8640 | 2.8310 | 0.5663 |
| 700 | −130.97 | 188.97 | 5.3038 | 2.8729 | 0.5747 |
| 800 | −178.37 | 213.85 | 5.6894 | 2.9012 | 0.5803 |
| 900 | −228.90 | 238.94 | 6.0323 | 2.9210 | 0.5843 |
| 1000 | −282.23 | 264.18 | 6.3409 | 2.9355 | 0.5872 |

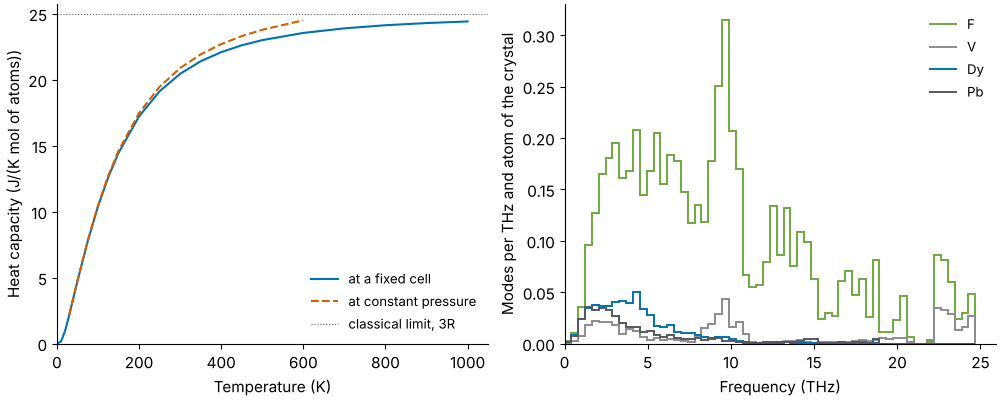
The lattice's heat capacity in F3 (left), and the density of the phonons from which it comes, divided among the elements by their shares of each mode's kinetic energy (right). The curve at constant pressure ends before the strain from warming passes 1.7% in the mean or 3% in one direction.

#### Stiffness

The cell was strained by ±0.6% in each of the six Voigt directions, with shears as engineering strains, and its atoms were relaxed each time. x, y and z are the Cartesian axes in which the conventional cell's unit vectors are a = (1.000, 0.000, 0.000), b = (−0.310, 0.951, 0.000), c = (−0.164, −0.176, 0.971). Stresses are in GPa, and positive in tension.

| Strain | xx | yy | zz | yz | xz | xy | Energy (meV/atom) | Largest shift (Å) |
| --- | --- | --- | --- | --- | --- | --- | --- | --- |
| +xx | 0.252 | 0.087 | 0.079 | 0.002 | −0.025 | 0.026 | 0.064 | 0.028 |
| −xx | −0.266 | −0.092 | −0.089 | −0.001 | 0.025 | −0.027 | 0.068 | 0.028 |
| +yy | 0.088 | 0.428 | 0.047 | 0.004 | −0.010 | 0.110 | 0.109 | 0.023 |
| −yy | −0.091 | −0.470 | −0.054 | −0.008 | 0.011 | −0.114 | 0.116 | 0.021 |
| +zz | 0.076 | 0.047 | 0.169 | 0.016 | −0.013 | −0.004 | 0.044 | 0.039 |
| −zz | −0.093 | −0.055 | −0.202 | −0.016 | 0.012 | 0.005 | 0.049 | 0.037 |
| +yz | 0.000 | 0.004 | 0.014 | 0.096 | 0.011 | 0.002 | 0.026 | 0.017 |
| −yz | −0.003 | −0.008 | −0.018 | −0.098 | −0.011 | −0.001 | 0.027 | 0.018 |
| +xz | −0.028 | −0.012 | −0.020 | 0.012 | 0.155 | −0.010 | 0.041 | 0.024 |
| −xz | 0.022 | 0.009 | 0.006 | −0.010 | −0.155 | 0.012 | 0.041 | 0.023 |
| +xy | 0.025 | 0.111 | −0.005 | 0.002 | −0.011 | 0.148 | 0.039 | 0.016 |
| −xy | −0.028 | −0.115 | 0.004 | −0.001 | 0.011 | −0.148 | 0.039 | 0.016 |

Each column of the stiffness is the difference between two such stresses over 0.012. So C₁₁ = (0.252 − (−0.266))/0.012 = 43.1 GPa. Making the matrix symmetric and giving it the relaxed structure's symmetry changes no entry by more than 0.1 GPa.

| C (GPa) | xx | yy | zz | yz | xz | xy |
| --- | --- | --- | --- | --- | --- | --- |
| xx | 43.1 | 14.9 | 14.0 | 0.2 | −4.2 | 4.4 |
| yy | 14.9 | 74.8 | 8.5 | 1.0 | −1.7 | 18.8 |
| zz | 14.0 | 8.5 | 30.9 | 2.6 | −2.2 | −0.7 |
| yz | 0.2 | 1.0 | 2.6 | 16.2 | 1.8 | 0.3 |
| xz | −4.2 | −1.7 | −2.2 | 1.8 | 25.8 | −1.8 |
| xy | 4.4 | 18.8 | −0.7 | 0.3 | −1.8 | 24.7 |

Its least eigenvalue is 14.8 GPa, so it resists every strain. Its inverse is the compliance S, and one over the sum of S's upper left nine entries is the static bulk modulus under even pressure, 21.0 GPa.

#### Grüneisen parameters

The force constants were calculated again in each of the twelve strained cells. A mode with eigenvector e and angular frequency ω then has γᵢ = −⟨e|∂D/∂εᵢ|e⟩/(2ω²) = −∂ln ω/∂εᵢ, where D is the dynamical matrix, and its volume parameter is the mean of γ along x, y and z. The optical modes at Γ are these. Modes within 0.005 THz share their mean. No separate long-range electric term is added to the phonons, so the splitting of longitudinal from transverse optical modes is missing at Γ and rough near it.

| Mode | THz | Mostly | γ xx | γ yy | γ zz | γ volume |
| --- | --- | --- | --- | --- | --- | --- |
| 4 | 1.14 | F 41% | 1.04 | 2.64 | 1.88 | 1.85 |
| 5 | 1.43 | F 69% | 1.89 | 2.41 | 2.74 | 2.35 |
| 6 | 1.47 | F 51% | −0.31 | 1.59 | 2.04 | 1.11 |
| 7 | 1.67 | F 61% | 0.71 | 3.20 | 1.16 | 1.69 |
| 8 | 1.82 | F 77% | 1.21 | 1.59 | 1.50 | 1.44 |
| 9 | 1.85 | F 42% | 0.76 | 0.78 | 1.57 | 1.03 |
| 10 | 2.08 | F 75% | 1.97 | 4.92 | 0.66 | 2.51 |
| 11 | 2.15 | F 78% | 1.48 | 2.53 | 1.78 | 1.93 |
| 12 | 2.17 | F 69% | 1.40 | 2.25 | 3.14 | 2.26 |
| 13 | 2.42 | F 59% | 0.54 | 1.25 | 0.70 | 0.83 |
| 14 | 2.53 | F 63% | 2.54 | 1.63 | 2.25 | 2.14 |
| 15 | 2.61 | F 69% | 0.87 | 1.22 | 1.15 | 1.08 |
| 16 | 2.69 | F 71% | 0.73 | 1.92 | 2.22 | 1.62 |
| 17 | 2.71 | F 71% | 1.25 | 2.51 | 1.31 | 1.69 |
| 18 | 2.84 | F 58% | 0.90 | 1.16 | 0.73 | 0.93 |
| 19 | 2.90 | F 63% | 0.86 | 0.48 | 1.29 | 0.88 |
| 20 | 3.00 | F 67% | 1.54 | 2.21 | 1.29 | 1.68 |
| 21 | 3.04 | F 69% | 1.13 | 2.06 | 1.30 | 1.50 |
| 22 | 3.15 | F 81% | 1.61 | 1.76 | 0.58 | 1.32 |
| 23 | 3.32 | F 66% | 0.86 | 0.71 | 1.09 | 0.89 |
| 24 | 3.45 | F 75% | 0.53 | 2.65 | 0.28 | 1.15 |
| 25 | 3.53 | F 62% | 0.34 | 1.56 | 0.34 | 0.74 |
| 26 | 3.58 | F 73% | 1.11 | 0.38 | 1.97 | 1.15 |
| 27 | 3.77 | F 85% | 0.93 | 2.69 | 1.76 | 1.79 |
| 28 | 3.89 | F 69% | 0.30 | 0.62 | 0.84 | 0.59 |
| 29 | 3.94 | F 62% | 0.40 | 2.35 | 0.73 | 1.16 |
| 30 | 4.11 | F 69% | 0.08 | 1.15 | 0.53 | 0.59 |
| 31 | 4.22 | F 73% | 1.73 | 2.58 | 1.18 | 1.83 |
| 32 | 4.30 | F 71% | 0.73 | 1.66 | 0.83 | 1.07 |
| 33 | 4.37 | F 74% | 0.31 | 1.78 | 0.65 | 0.91 |
| 34 | 4.46 | F 59% | 0.07 | 0.21 | 0.65 | 0.31 |
| 35 | 4.54 | F 82% | 1.15 | 1.49 | 0.64 | 1.09 |
| 36 | 4.61 | F 85% | 0.43 | 1.20 | 0.24 | 0.62 |
| 37 | 4.64 | F 80% | 0.92 | 1.72 | 0.69 | 1.11 |
| 38 | 4.86 | F 74% | 0.82 | 1.43 | 0.48 | 0.91 |
| 39 | 4.95 | F 75% | 0.09 | 0.02 | 0.17 | 0.09 |
| 40 | 5.00 | F 76% | 0.65 | 0.69 | 0.65 | 0.66 |
| 41 | 5.30 | F 79% | 0.43 | 0.58 | 0.48 | 0.49 |
| 42 | 5.35 | F 83% | 0.52 | 0.85 | 0.31 | 0.56 |
| 43 | 5.38 | F 92% | 0.67 | 1.45 | 0.43 | 0.85 |
| 44 | 5.52 | F 91% | 0.79 | 1.06 | 0.33 | 0.73 |
| 45 | 5.73 | F 82% | 0.62 | 0.66 | 0.32 | 0.53 |
| 46 | 5.85 | F 86% | 0.74 | 0.34 | 0.66 | 0.58 |
| 47 | 6.02 | F 75% | 0.70 | 0.68 | 0.43 | 0.60 |
| 48 | 6.09 | F 83% | 0.50 | 0.17 | 0.58 | 0.41 |
| 49 | 6.19 | F 92% | 0.17 | 0.46 | 0.25 | 0.29 |
| 50 | 6.32 | F 79% | 0.68 | 0.55 | 0.43 | 0.55 |
| 51 | 6.47 | F 89% | 0.78 | 0.81 | 0.65 | 0.75 |
| 52 | 6.59 | F 85% | 0.64 | 1.09 | 0.43 | 0.72 |
| 53 | 6.72 | F 86% | 0.52 | 0.85 | 0.64 | 0.67 |
| 54 | 6.76 | F 88% | 0.75 | 1.26 | 0.24 | 0.75 |
| 55 | 6.88 | F 86% | 0.31 | 0.36 | 0.40 | 0.36 |
| 56 | 7.08 | F 94% | 0.32 | 1.23 | 0.39 | 0.65 |
| 57 | 7.20 | F 91% | 0.45 | 0.63 | 0.53 | 0.54 |
| 58 | 7.26 | F 83% | 0.29 | 0.11 | 0.56 | 0.32 |
| 59 | 7.42 | F 89% | 1.10 | 0.36 | 0.45 | 0.64 |
| 60 | 7.72 | F 89% | 0.97 | 0.66 | 0.36 | 0.67 |
| 61 | 8.01 | F 89% | 0.57 | 1.64 | 0.10 | 0.77 |
| 62 | 8.23 | F 81% | 0.35 | 1.04 | 0.26 | 0.55 |
| 63 | 8.36 | F 69% | 0.36 | 0.71 | 0.71 | 0.59 |
| 64 | 8.42 | F 92% | 0.16 | 0.68 | 0.22 | 0.35 |
| 65 | 8.46 | F 83% | 0.22 | 1.05 | 0.10 | 0.45 |
| 66 | 8.75 | F 89% | 0.81 | 0.43 | 0.27 | 0.50 |
| 67 | 8.89 | F 92% | 0.46 | 0.67 | 0.20 | 0.44 |
| 68 | 9.00 | F 86% | 0.39 | 0.80 | 0.23 | 0.47 |
| 69 | 9.14 | F 85% | 0.34 | 0.83 | 0.25 | 0.47 |
| 70 | 9.23 | F 81% | 0.20 | 0.66 | 0.14 | 0.33 |
| 71 | 9.27 | F 88% | 0.52 | 0.67 | 0.23 | 0.47 |
| 72 | 9.34 | F 85% | 0.17 | 0.61 | 0.20 | 0.33 |
| 73 | 9.40 | F 88% | 0.42 | 0.22 | 0.13 | 0.26 |
| 74 | 9.47 | F 92% | 1.14 | 0.22 | 0.31 | 0.56 |
| 75 | 9.55 | F 87% | 0.60 | 0.34 | 0.52 | 0.49 |
| 76 | 9.58 | F 84% | 0.63 | 0.53 | 0.25 | 0.47 |
| 77 | 9.68 | F 83% | 0.11 | 0.31 | 0.04 | 0.15 |
| 78 | 9.73 | F 78% | 0.50 | 0.26 | 0.27 | 0.34 |
| 79 | 9.84 | F 89% | 0.27 | 0.29 | 0.11 | 0.22 |
| 80 | 9.90 | F 90% | 0.24 | 0.34 | 0.26 | 0.28 |
| 81 | 10.09 | F 90% | 0.74 | 1.18 | 0.18 | 0.70 |
| 82 | 10.20 | F 95% | 0.33 | 0.69 | 0.35 | 0.45 |
| 83 | 10.21 | F 95% | 0.27 | 0.49 | 0.42 | 0.39 |
| 84 | 10.27 | F 79% | 0.19 | 0.40 | 0.16 | 0.25 |
| 85 | 10.58 | F 90% | 0.24 | 0.13 | 0.19 | 0.18 |
| 86 | 10.68 | F 90% | 0.40 | 0.46 | 0.31 | 0.39 |
| 87 | 10.86 | F 84% | 0.21 | 0.38 | 0.24 | 0.28 |
| 88 | 11.28 | F 96% | 0.63 | 0.60 | 0.28 | 0.50 |
| 89 | 11.50 | F 98% | −0.19 | 0.19 | 0.23 | 0.08 |
| 90 | 12.05 | F 97% | 0.25 | 0.22 | 0.18 | 0.22 |
| 91 | 12.23 | F 99% | 0.52 | −0.08 | 0.60 | 0.35 |
| 92 | 12.42 | F 97% | 0.01 | 0.37 | 0.19 | 0.19 |
| 93 | 12.61 | F 97% | 0.22 | 0.73 | 0.09 | 0.35 |
| 94 | 13.01 | F 95% | 0.39 | 0.32 | 0.41 | 0.37 |
| 95 | 13.14 | F 99% | 0.19 | 0.76 | 0.20 | 0.38 |
| 96 | 13.43 | F 95% | 0.13 | 0.45 | 0.18 | 0.26 |
| 97 | 13.46 | F 95% | 0.57 | 0.39 | 0.37 | 0.44 |
| 98 | 13.99 | F 93% | 0.19 | 0.37 | 0.22 | 0.26 |
| 99 | 14.16 | F 95% | 0.30 | 0.25 | 0.52 | 0.36 |
| 100 | 14.28 | F 96% | 0.20 | 0.37 | 0.30 | 0.29 |
| 101 | 14.46 | F 94% | 0.14 | 0.36 | 0.20 | 0.23 |
| 102 | 14.92 | F 92% | −0.20 | 1.09 | 0.12 | 0.34 |
| 103 | 15.16 | F 93% | 0.32 | 0.78 | −0.03 | 0.36 |
| 104 | 15.63 | F 92% | 0.04 | −0.03 | 0.10 | 0.04 |
| 105 | 16.70 | F 96% | 0.16 | 0.44 | 0.11 | 0.24 |
| 106 | 17.08 | F 96% | 0.08 | 0.28 | 0.07 | 0.14 |
| 107 | 17.92 | F 96% | 0.24 | 0.32 | 0.14 | 0.23 |
| 108 | 18.16 | F 88% | 0.07 | 0.39 | 0.10 | 0.19 |
| 109 | 18.59 | F 93% | 0.00 | 0.39 | 0.13 | 0.17 |
| 110 | 18.88 | F 89% | 0.45 | 0.35 | 0.24 | 0.35 |
| 111 | 19.09 | F 67% | 0.60 | −0.75 | −0.03 | −0.06 |
| 112 | 20.37 | F 94% | −0.01 | −0.03 | 0.01 | −0.01 |
| 113 | 22.47 | F 72% | −0.07 | −0.08 | 0.07 | −0.03 |
| 114 | 22.53 | F 68% | 0.01 | 0.00 | 0.04 | 0.02 |
| 115 | 22.63 | F 71% | 0.05 | 0.05 | −0.02 | 0.03 |
| 116 | 22.96 | F 69% | 0.10 | 0.07 | 0.12 | 0.09 |
| 117 | 23.08 | F 74% | 0.03 | 0.02 | −0.01 | 0.01 |
| 118 | 23.42 | F 65% | −0.08 | 0.02 | 0.03 | −0.01 |
| 119 | 23.92 | F 66% | 0.23 | 0.06 | 0.24 | 0.17 |
| 120 | 24.25 | F 66% | 0.06 | 0.16 | 0.01 | 0.08 |

Over the whole mesh, with the branches numbered by frequency at each wave vector:

| Branch | Range (THz) | Mean γ | Its standard deviation | Heat capacity at 300 K (k) | Mostly |
| --- | --- | --- | --- | --- | --- |
| 1 | 0.09i to 1.26 | 3.12 | 2.53 | 0.993 | F 39% |
| 2 | 0.21 to 1.38 | 2.33 | 0.78 | 0.997 | F 39% |
| 3 | 0.38 to 1.51 | 2.22 | 0.66 | 0.997 | F 46% |
| 4 | 0.95 to 1.65 | 2.05 | 0.66 | 0.996 | F 49% |
| 5 | 1.36 to 1.74 | 1.80 | 0.47 | 0.995 | F 54% |
| 6 | 1.46 to 1.85 | 1.76 | 0.50 | 0.994 | F 56% |
| 7 | 1.62 to 1.98 | 1.72 | 0.46 | 0.993 | F 59% |
| 8 | 1.71 to 2.06 | 1.72 | 0.41 | 0.992 | F 60% |
| 9 | 1.85 to 2.16 | 1.47 | 0.44 | 0.991 | F 60% |
| 10 | 1.97 to 2.23 | 1.56 | 0.42 | 0.990 | F 62% |
| 11 | 2.10 to 2.33 | 1.69 | 0.35 | 0.990 | F 66% |
| 12 | 2.20 to 2.43 | 1.64 | 0.36 | 0.989 | F 66% |
| 13 | 2.32 to 2.54 | 1.41 | 0.31 | 0.988 | F 63% |
| 14 | 2.42 to 2.60 | 1.48 | 0.37 | 0.987 | F 65% |
| 15 | 2.50 to 2.71 | 1.47 | 0.32 | 0.986 | F 67% |
| 16 | 2.62 to 2.78 | 1.49 | 0.33 | 0.985 | F 66% |
| 17 | 2.71 to 2.92 | 1.68 | 0.32 | 0.983 | F 68% |
| 18 | 2.76 to 3.00 | 1.67 | 0.37 | 0.982 | F 70% |
| 19 | 2.87 to 3.08 | 1.54 | 0.21 | 0.981 | F 70% |
| 20 | 2.95 to 3.17 | 1.43 | 0.29 | 0.980 | F 69% |
| 21 | 3.04 to 3.24 | 1.18 | 0.21 | 0.979 | F 69% |
| 22 | 3.12 to 3.33 | 1.14 | 0.22 | 0.978 | F 68% |
| 23 | 3.25 to 3.45 | 1.15 | 0.21 | 0.976 | F 67% |
| 24 | 3.37 to 3.56 | 1.15 | 0.21 | 0.975 | F 69% |
| 25 | 3.49 to 3.67 | 1.16 | 0.23 | 0.973 | F 70% |
| 26 | 3.58 to 3.76 | 1.16 | 0.19 | 0.972 | F 73% |
| 27 | 3.68 to 3.81 | 1.16 | 0.27 | 0.970 | F 72% |
| 28 | 3.80 to 3.95 | 1.14 | 0.21 | 0.968 | F 70% |
| 29 | 3.90 to 4.03 | 1.04 | 0.21 | 0.967 | F 70% |
| 30 | 4.00 to 4.17 | 1.03 | 0.20 | 0.965 | F 70% |
| 31 | 4.07 to 4.26 | 0.97 | 0.25 | 0.964 | F 72% |
| 32 | 4.15 to 4.32 | 0.96 | 0.27 | 0.962 | F 72% |
| 33 | 4.29 to 4.43 | 0.86 | 0.17 | 0.961 | F 74% |
| 34 | 4.38 to 4.54 | 0.78 | 0.16 | 0.959 | F 72% |
| 35 | 4.45 to 4.62 | 0.80 | 0.11 | 0.957 | F 73% |
| 36 | 4.56 to 4.69 | 0.76 | 0.10 | 0.955 | F 71% |
| 37 | 4.66 to 4.91 | 0.77 | 0.14 | 0.953 | F 80% |
| 38 | 4.81 to 5.02 | 0.72 | 0.11 | 0.950 | F 72% |
| 39 | 4.95 to 5.07 | 0.62 | 0.14 | 0.948 | F 76% |
| 40 | 5.01 to 5.21 | 0.66 | 0.16 | 0.946 | F 80% |
| 41 | 5.19 to 5.38 | 0.54 | 0.09 | 0.943 | F 82% |
| 42 | 5.32 to 5.49 | 0.65 | 0.08 | 0.941 | F 87% |
| 43 | 5.38 to 5.52 | 0.61 | 0.11 | 0.939 | F 89% |
| 44 | 5.46 to 5.65 | 0.76 | 0.13 | 0.937 | F 86% |
| 45 | 5.57 to 5.79 | 0.57 | 0.14 | 0.934 | F 85% |
| 46 | 5.72 to 5.89 | 0.48 | 0.08 | 0.931 | F 87% |
| 47 | 5.85 to 6.04 | 0.48 | 0.10 | 0.928 | F 87% |
| 48 | 5.93 to 6.16 | 0.46 | 0.10 | 0.925 | F 84% |
| 49 | 6.16 to 6.28 | 0.52 | 0.06 | 0.921 | F 82% |
| 50 | 6.25 to 6.42 | 0.70 | 0.09 | 0.919 | F 86% |
| 51 | 6.35 to 6.53 | 0.72 | 0.08 | 0.916 | F 87% |
| 52 | 6.47 to 6.77 | 0.62 | 0.08 | 0.912 | F 89% |
| 53 | 6.61 to 6.84 | 0.48 | 0.09 | 0.909 | F 91% |
| 54 | 6.72 to 6.96 | 0.61 | 0.11 | 0.906 | F 90% |
| 55 | 6.87 to 7.05 | 0.59 | 0.07 | 0.903 | F 91% |
| 56 | 6.96 to 7.15 | 0.59 | 0.04 | 0.900 | F 90% |
| 57 | 7.11 to 7.30 | 0.50 | 0.07 | 0.896 | F 90% |
| 58 | 7.27 to 7.52 | 0.37 | 0.10 | 0.891 | F 85% |
| 59 | 7.41 to 7.67 | 0.49 | 0.05 | 0.886 | F 88% |
| 60 | 7.65 to 7.89 | 0.59 | 0.05 | 0.880 | F 87% |
| 61 | 7.83 to 8.09 | 0.61 | 0.15 | 0.875 | F 90% |
| 62 | 7.99 to 8.26 | 0.54 | 0.12 | 0.870 | F 84% |
| 63 | 8.14 to 8.39 | 0.60 | 0.10 | 0.866 | F 83% |
| 64 | 8.19 to 8.56 | 0.60 | 0.11 | 0.862 | F 83% |
| 65 | 8.44 to 8.72 | 0.51 | 0.10 | 0.856 | F 83% |
| 66 | 8.60 to 8.95 | 0.45 | 0.06 | 0.850 | F 87% |
| 67 | 8.85 to 9.00 | 0.40 | 0.05 | 0.846 | F 86% |
| 68 | 8.99 to 9.07 | 0.39 | 0.07 | 0.843 | F 85% |
| 69 | 9.04 to 9.19 | 0.45 | 0.07 | 0.841 | F 88% |
| 70 | 9.12 to 9.24 | 0.38 | 0.09 | 0.838 | F 86% |
| 71 | 9.19 to 9.31 | 0.39 | 0.10 | 0.836 | F 85% |
| 72 | 9.30 to 9.42 | 0.46 | 0.07 | 0.832 | F 87% |
| 73 | 9.39 to 9.54 | 0.42 | 0.09 | 0.830 | F 85% |
| 74 | 9.44 to 9.59 | 0.33 | 0.11 | 0.827 | F 82% |
| 75 | 9.53 to 9.66 | 0.32 | 0.10 | 0.825 | F 86% |
| 76 | 9.57 to 9.70 | 0.27 | 0.09 | 0.823 | F 85% |
| 77 | 9.65 to 9.78 | 0.28 | 0.07 | 0.821 | F 84% |
| 78 | 9.71 to 9.83 | 0.26 | 0.07 | 0.819 | F 87% |
| 79 | 9.79 to 9.89 | 0.33 | 0.09 | 0.817 | F 90% |
| 80 | 9.87 to 9.95 | 0.36 | 0.09 | 0.814 | F 90% |
| 81 | 9.98 to 10.10 | 0.60 | 0.13 | 0.809 | F 91% |
| 82 | 10.14 to 10.23 | 0.49 | 0.07 | 0.805 | F 91% |
| 83 | 10.21 to 10.38 | 0.43 | 0.06 | 0.802 | F 88% |
| 84 | 10.27 to 10.44 | 0.33 | 0.08 | 0.800 | F 82% |
| 85 | 10.56 to 10.63 | 0.18 | 0.02 | 0.791 | F 91% |
| 86 | 10.63 to 10.72 | 0.38 | 0.02 | 0.789 | F 89% |
| 87 | 10.77 to 10.91 | 0.28 | 0.02 | 0.783 | F 84% |
| 88 | 11.08 to 11.33 | 0.36 | 0.05 | 0.770 | F 96% |
| 89 | 11.50 to 11.90 | 0.33 | 0.11 | 0.752 | F 98% |
| 90 | 12.05 to 12.27 | 0.16 | 0.04 | 0.737 | F 97% |
| 91 | 12.23 to 12.55 | 0.31 | 0.02 | 0.728 | F 98% |
| 92 | 12.42 to 12.72 | 0.19 | 0.03 | 0.722 | F 98% |
| 93 | 12.61 to 12.96 | 0.38 | 0.04 | 0.715 | F 97% |
| 94 | 12.92 to 13.16 | 0.36 | 0.03 | 0.705 | F 96% |
| 95 | 13.13 to 13.28 | 0.38 | 0.02 | 0.698 | F 97% |
| 96 | 13.37 to 13.58 | 0.32 | 0.03 | 0.688 | F 95% |
| 97 | 13.45 to 13.75 | 0.41 | 0.03 | 0.683 | F 95% |
| 98 | 13.88 to 14.08 | 0.32 | 0.05 | 0.670 | F 94% |
| 99 | 14.15 to 14.37 | 0.24 | 0.09 | 0.660 | F 94% |
| 100 | 14.28 to 14.45 | 0.27 | 0.06 | 0.655 | F 94% |
| 101 | 14.42 to 14.91 | 0.27 | 0.06 | 0.647 | F 94% |
| 102 | 14.70 to 15.00 | 0.35 | 0.02 | 0.637 | F 93% |
| 103 | 14.95 to 16.19 | 0.14 | 0.08 | 0.615 | F 91% |
| 104 | 15.53 to 16.66 | 0.18 | 0.06 | 0.592 | F 93% |
| 105 | 16.66 to 17.07 | 0.19 | 0.05 | 0.566 | F 95% |
| 106 | 17.04 to 17.23 | 0.14 | 0.03 | 0.554 | F 96% |
| 107 | 17.24 to 17.91 | 0.15 | 0.05 | 0.542 | F 93% |
| 108 | 17.67 to 18.17 | 0.14 | 0.02 | 0.527 | F 92% |
| 109 | 18.06 to 18.66 | 0.23 | 0.04 | 0.508 | F 90% |
| 110 | 18.64 to 18.90 | 0.24 | 0.06 | 0.497 | F 91% |
| 111 | 19.08 to 20.05 | 0.00 | 0.03 | 0.467 | F 74% |
| 112 | 20.15 to 20.77 | 0.02 | 0.03 | 0.441 | F 88% |
| 113 | 22.18 to 22.53 | −0.03 | 0.03 | 0.378 | F 71% |
| 114 | 22.46 to 22.63 | 0.01 | 0.02 | 0.373 | F 72% |
| 115 | 22.62 to 22.96 | 0.05 | 0.01 | 0.366 | F 73% |
| 116 | 22.91 to 23.11 | 0.05 | 0.02 | 0.360 | F 70% |
| 117 | 22.99 to 23.25 | 0.06 | 0.02 | 0.356 | F 68% |
| 118 | 23.23 to 23.74 | 0.01 | 0.02 | 0.345 | F 66% |
| 119 | 23.91 to 24.49 | 0.10 | 0.03 | 0.327 | F 66% |
| 120 | 24.24 to 24.69 | 0.12 | 0.04 | 0.317 | F 63% |

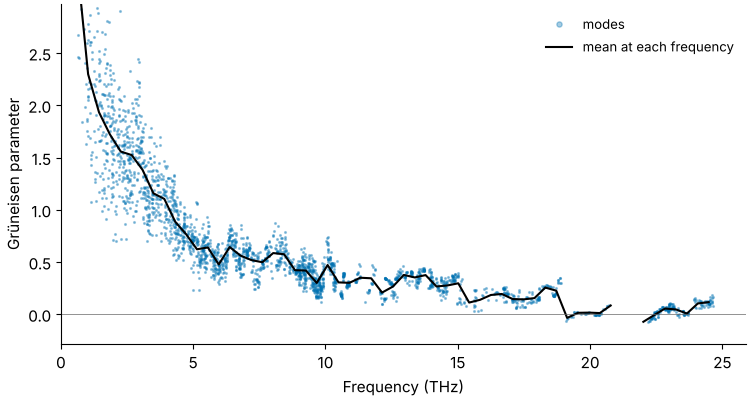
The volume Grüneisen parameters of 2,500 modes of F3 picked at random from the mesh, of which 14 lie outside the plot. A positive one softens as the crystal swells. Modes with a negative one hold 1.0% of the heat capacity at 300 K.

#### Expansion to first order

Warming at a fixed cell builds up a thermal pressure, positive in compression, whose slope with temperature is Σ c·γᵢ/V over the modes, where c is a mode's heat capacity. Letting the cell yield turns that into α = S·Σ c·γ/V. At 300 K, Cv = 2.4587 k per atom and V = 13.374 Å³ per atom, so Cv/V = 2.5382 MPa/K.

| Direction | γ, weighted by heat capacity | Thermal pressure's slope (MPa/K) | α (10⁻⁶/K) |
| --- | --- | --- | --- |
| xx | 0.709 | 1.801 | 23.51 |
| yy | 1.039 | 2.636 | 34.89 |
| zz | 0.605 | 1.537 | 28.33 |
| yz | 0.074 | 0.189 | 5.06 |
| xz | −0.063 | −0.160 | −0.17 |
| xy | −0.003 | −0.008 | −30.28 |

The first three add up to a volume coefficient of 86.7×10⁻⁶/K, and the shears are engineering strains. The tensor's principal values are 12.9, 28.2, 45.6×10⁻⁶/K. Zero-point motion alone swells the static cell by 1.07% in volume. The heat capacity at constant pressure adds T·V·α·C·α, which is 0.0520 k per atom at 300 K.

| T (K) | γ = αBV/Cv | α along a (10⁻⁶/K) | along b | along c | α volume | Volume over the static one (%) | Cp (J/(K mol of atoms)) |
| --- | --- | --- | --- | --- | --- | --- | --- |
| 30 | 1.706 | 6.00 | 12.54 | 5.79 | 21.69 | 1.099 | 2.149 |
| 40 | 1.523 | 8.25 | 17.39 | 8.74 | 31.03 | 1.126 | 3.447 |
| 50 | 1.391 | 10.18 | 21.41 | 11.26 | 38.94 | 1.161 | 4.742 |
| 75 | 1.166 | 13.96 | 28.61 | 15.84 | 53.48 | 1.278 | 7.785 |
| 100 | 1.027 | 16.64 | 33.15 | 18.86 | 63.14 | 1.424 | 10.457 |
| 125 | 0.936 | 18.57 | 36.11 | 21.00 | 69.85 | 1.591 | 12.720 |
| 150 | 0.873 | 19.97 | 38.12 | 22.57 | 74.65 | 1.772 | 14.605 |
| 200 | 0.793 | 21.79 | 40.56 | 24.65 | 80.84 | 2.162 | 17.465 |
| 250 | 0.746 | 22.85 | 41.90 | 25.90 | 84.46 | 2.576 | 19.457 |
| 300 | 0.716 | 23.51 | 42.71 | 26.69 | 86.73 | 3.005 | 20.875 |
| 350 | 0.696 | 23.96 | 43.23 | 27.22 | 88.22 | 3.442 | 21.913 |
| 400 | 0.682 | 24.26 | 43.59 | 27.59 | 89.26 | 3.886 | 22.694 |
| 450 | 0.672 | 24.48 | 43.84 | 27.86 | 90.00 | 4.334 | 23.297 |
| 500 | 0.665 | 24.64 | 44.03 | 28.06 | 90.55 | 4.786 | 23.777 |
| 600 | 0.655 | 24.86 | 44.28 | 28.32 | 91.29 | 5.695 | 24.494 |

Under 30 K the mesh is too coarse for the few modes that count. By 700 K the strain from warming has passed 1.7% in the mean or 3% in one direction, and a theory of first order gives no value.

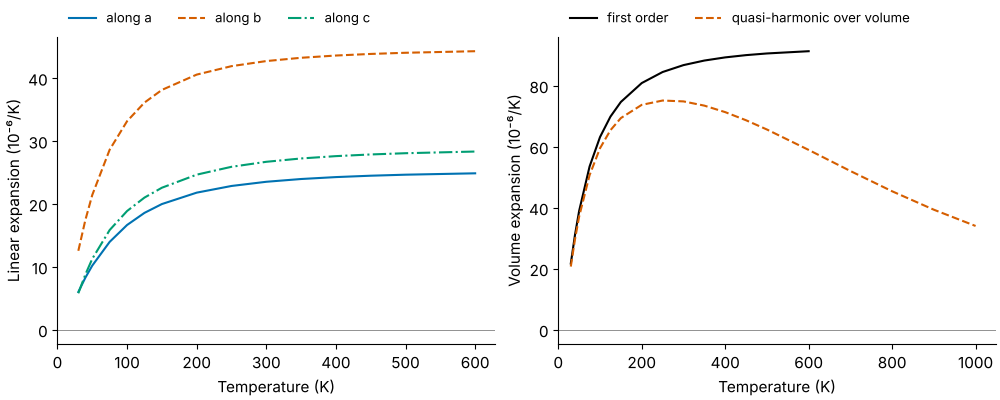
The coefficients of thermal expansion of F3, along the conventional cell's axes to first order (left) and of its volume (right). The first-order curves end before the strain from warming passes 1.7% in the mean or 3% in one direction. The quasi-harmonic curve ends where its least free energy leaves the volumes in the fit, or at 1,000 K.

#### The quasi-harmonic approximation over volume

At each of these volumes the cell's shape and the atoms were relaxed in the static potential, and the phonons were calculated again. Energies are in meV per atom, the static one being measured from the static minimum.

| Change (%) | Volume (Å³/atom) | Static energy | Static pressure (GPa) | Lowest mode (THz) | Mean (THz) | Phonons' free energy at 0 K | 300 K | 600 K | 900 K | In the fit |
| --- | --- | --- | --- | --- | --- | --- | --- | --- | --- | --- |
| −3.5 | 12.906 | 1.30 | 0.968 | 0.04i | 9.049 | 56.13 | 18.88 | −83.35 | −223.33 | yes |
| −2.0 | 13.106 | 0.39 | 0.496 | 0.06i | 8.990 | 55.77 | 17.99 | −85.01 | −225.79 | yes |
| −1.0 | 13.240 | 0.09 | 0.229 | 0.07i | 8.954 | 55.55 | 17.43 | −86.08 | −227.36 | yes |
| 0.0 | 13.374 | 0.00 | 0.000 | 0.09i | 8.922 | 55.35 | 16.88 | −87.11 | −228.90 | yes |
| 1.0 | 13.508 | 0.08 | −0.190 | 0.10i | 8.894 | 55.17 | 16.38 | −88.07 | −230.31 | yes |
| 2.0 | 13.641 | 0.31 | −0.344 | 0.09i | 8.869 | 55.02 | 15.94 | −88.89 | −231.53 | yes |
| 3.5 | 13.842 | 0.85 | −0.513 | 0.12i | 8.839 | 54.84 | 15.37 | −89.98 | −233.14 | yes |
| 5.0 | 14.043 | 1.57 | −0.621 | 0.17i | 8.817 | 54.70 | 14.89 | −90.91 | −234.52 | yes |
| 7.0 | 14.310 | 2.68 | −0.703 | 0.22i | 8.799 | 54.58 | 14.42 | −91.82 | −235.89 | yes |
| 9.5 | 14.644 | 4.17 | −0.697 | 0.29i | 8.792 | 54.54 | 14.19 | −92.26 | −236.53 | yes |

Modes that are imaginary or under 0.1 THz are left out of the sums, and take their entropy with them. So the fit uses the longest run of volumes round the static one in which a real lowest mode keeps a third of its frequency, the share that is left out changes by under 0.05%, the cell relaxed, and the results lie on smooth curves.

The static energy is fitted by a third-order Birch–Murnaghan curve, which gives the calculated pressures within 0.01 GPa, and the phonons' free energy by a parabola, which misses it at 300 K by at most 0.047 meV per atom. Their sum F is least at the equilibrium volume. There B = V·∂²F/∂V², α = (∂s/∂V)/B with s the entropy, and Cp = Cv + T·V·B·α².

| T (K) | Volume (Å³/atom) | B (GPa) | α volume (10⁻⁶/K) | The same to first order | Cp (J/(K mol of atoms)) |
| --- | --- | --- | --- | --- | --- |
| 0 | 13.5156 | 19.6 | 0.0 | 0.0 | 0.000 |
| 50 | 13.5269 | 19.4 | 37.1 | 38.9 | 4.805 |
| 75 | 13.5417 | 19.2 | 50.7 | 53.5 | 7.841 |
| 100 | 13.5604 | 19.0 | 59.5 | 63.1 | 10.500 |
| 125 | 13.5817 | 18.8 | 65.4 | 69.8 | 12.748 |
| 150 | 13.6047 | 18.6 | 69.4 | 74.7 | 14.613 |
| 200 | 13.6538 | 18.2 | 73.7 | 80.8 | 17.428 |
| 250 | 13.7047 | 17.8 | 75.1 | 84.5 | 19.367 |
| 300 | 13.7564 | 17.5 | 74.8 | 86.7 | 20.725 |
| 350 | 13.8073 | 17.3 | 73.4 | 88.2 | 21.695 |
| 400 | 13.8577 | 17.1 | 71.3 | 89.3 | 22.402 |
| 450 | 13.9059 | 17.0 | 68.6 | 90.0 | 22.926 |
| 500 | 13.9529 | 17.0 | 65.6 | 90.5 | 23.321 |
| 600 | 14.0402 | 17.2 | 58.9 | 91.3 | 23.855 |
| 700 | 14.1180 | 17.6 | 52.0 | none | 24.180 |
| 800 | 14.1871 | 18.3 | 45.4 | none | 24.385 |
| 900 | 14.2471 | 19.2 | 39.3 | none | 24.519 |
| 1000 | 14.2993 | 20.2 | 34.0 | none | 24.610 |

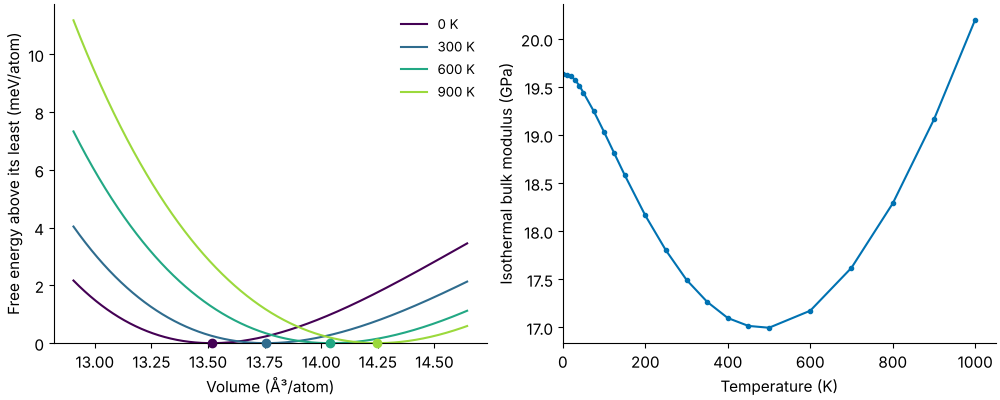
The fitted quasi-harmonic free energy of F3 against volume, each curve measured from its own lowest value, with a dot on each minimum that lies inside the range (left). The bulk modulus is the curvature at the minimum (right).

#### Error bars

The first-order calculation was repeated with a supercell of 200 atoms, a mesh of 8×6×4 and strains of ±1.0%. Its lowest mode is 0.55i THz. At 300 K the two runs give the following.

| Run | α along a (10⁻⁶/K) | along b | along c | α volume | γ = αBV/Cv | Static B (GPa) | Cp (J/(K mol of atoms)) | Entropy (J/(K mol of atoms)) |
| --- | --- | --- | --- | --- | --- | --- | --- | --- |
| Main | 23.51 | 42.71 | 26.69 | 86.73 | 0.72 | 20.96 | 20.88 | 25.03 |
| Repeated | 25.25 | 45.21 | 30.61 | 94.60 | 0.78 | 20.98 | 20.91 | 25.01 |

The fit over volume was repeated without an outer volume.

| Fit | B (GPa) | α volume (10⁻⁶/K) |
| --- | --- | --- |
| All volumes | 17.49 | 74.83 |
| Without the smallest | 17.66 | 74.89 |
| Without the largest | 16.73 | 79.92 |

The potential was tested against r²SCAN+rVV10 in a cell of 40 atoms of F3, at rest and with every atom moved at random by about 0.06 Å along each axis, one way and then the opposite way. The part of the forces that changes sign is harmonic, and the part that keeps its sign is anharmonic.

| Part | DFT's rms force (eV/Å) | The potential's over DFT's, by least squares | Rms miss |
| --- | --- | --- | --- |
| Harmonic | 1.0902 | 1.01 | 5% |
| Anharmonic | 0.2025 | 0.99 | 6% |

Scaling each set of constants to match DFT gives a further row. The expansion goes as the cubic constants over the square of the harmonic ones, γ as their plain ratio, B as the harmonic ones, and the entropy as −1.5R times their logarithm.

| Value | Source | Arithmetic | Change |
| --- | --- | --- | --- |
| Volume expansion, first order (10⁻⁶/K) | supercell, mesh and strain | 94.60 − 86.73 | 7.87 |
| Volume expansion, first order (10⁻⁶/K) | the two theories | 74.83 − 86.73 | −11.90 |
| Volume expansion, first order (10⁻⁶/K) | the potential against DFT | 86.73 × (1.01²/0.99 − 1) | 2.64 |
| Volume expansion, quasi-harmonic over volume (10⁻⁶/K) | the two theories | 86.73 − 74.83 | 11.90 |
| Volume expansion, quasi-harmonic over volume (10⁻⁶/K) | the fit's range | 79.92 − 74.83 | 5.09 |
| Volume expansion, quasi-harmonic over volume (10⁻⁶/K) | the potential against DFT | 74.83 × (1.01²/0.99 − 1) | 2.28 |
| Grüneisen parameter, αBV/Cv | supercell, mesh and strain | 0.78 − 0.72 | 0.06 |
| Grüneisen parameter, αBV/Cv | the two theories | −11.90 × 0.0083, which is BV/Cv in 10⁶ K | −0.10 |
| Grüneisen parameter, αBV/Cv | the potential against DFT | 0.72 × (1.01/0.99 − 1) | 0.01 |
| Cp (J/(K mol of atoms)) | supercell, mesh and strain | 20.91 − 20.88 | 0.03 |
| Cp (J/(K mol of atoms)) | the expansion's bar | 2 × 14.51/86.73 × 0.43, which is Cp − Cv | 0.14 |
| Vibrational entropy (J/(K mol of atoms)) | supercell, mesh and strain | 25.01 − 25.03 | −0.02 |
| Vibrational entropy (J/(K mol of atoms)) | the potential against DFT | 1.5R × ln 1.01 | 0.12 |
| Static bulk modulus (GPa) | supercell, mesh and strain | 20.98 − 20.96 | 0.02 |
| Static bulk modulus (GPa) | the potential against DFT | 20.96 × (1/1.01 − 1) | −0.21 |
| Bulk modulus, quasi-harmonic over volume (GPa) | the fit's range | 16.73 − 17.49 | −0.76 |
| Bulk modulus, quasi-harmonic over volume (GPa) | the potential against DFT | 17.49 × (1/1.01 − 1) | −0.17 |

A value's bar is the root of the sum of the squares of its changes, and at least one in the last place that is printed.

### The polymorph's values

| At 300 K | Value | Error bar | The bar covers |
| --- | --- | --- | --- |
| Volume expansion, first order (10⁻⁶/K) | 86.7 | ±14.5 | supercell, mesh and strain; the two theories; the potential against DFT |
| Volume expansion, quasi-harmonic over volume (10⁻⁶/K) | 74.8 | ±13.1 | the two theories; the fit's range; the potential against DFT |
| Grüneisen parameter, αBV/Cv | 0.72 | ±0.12 | supercell, mesh and strain; the two theories; the potential against DFT |
| Cp (J/(K mol of atoms)) | 20.88 | ±0.14 | supercell, mesh and strain; the expansion's bar |
| Vibrational entropy (J/(K mol of atoms)) | 25.03 | ±0.12 | supercell, mesh and strain; the potential against DFT |
| Static bulk modulus (GPa) | 21.0 | ±0.2 | supercell, mesh and strain; the potential against DFT |
| Bulk modulus, quasi-harmonic over volume (GPa) | 17.5 | ±0.8 | the fit's range; the potential against DFT |
| Cp (J/(g K)) | 0.502 | ±0.003 | supercell, mesh and strain; the expansion's bar |
| Debye temperature of the hot limit, from the mean square frequency (K) | 666 | not calculated | nothing |

The linear expansion of F3 at 300 K, to first order and in 10⁻⁶/K, is:

| Run | Along a | Along b | Along c | Least principal value | Middle | Greatest |
| --- | --- | --- | --- | --- | --- | --- |
| Main | 23.5 | 42.7 | 26.7 | 12.9 | 28.2 | 45.6 |
| Repeated with other settings | 25.3 | 45.2 | 30.6 | 13.8 | 32.0 | 48.8 |

As a test, six supercells were drawn from the harmonic phonons' own distribution of displacements, with zero-point motion. This is the rms force that the harmonic constants miss in them, as a share of the whole, at the first of 100, 300 and 600 K where it passes 40%. A large share need not shift an element's mean frequency much.

| T (K) | All atoms of F3 | F | V | Dy | Pb |
| --- | --- | --- | --- | --- | --- |
| 600 | 44% | 47% | 38% | 43% | 43% |

No bar covers anharmonicity beyond the quasi-harmonic level or the functional's error. The test against DFT enters only as overall ratios of the forces in a fixed cell, and strains nothing, so the potential's error can be far over these bars, most of all in the bulk modulus. With the force constants interpolated between the supercell's own wave vectors, F3 has imaginary modes down to 0.12i THz, which are left out of any sum that meets them. At q = (−1/14, 1/14, 1/7) in the conventional cell's reciprocal axes, interpolation gives 0.12i THz, and a supercell that holds that wave vector gives 0.26 THz. So that mode is an artefact of the interpolation. In F3 44% of the rms force at 600 K isn't harmonic, so its values at that temperature and above are rough. No separate long-range electric term is added to the phonons, so the splitting of longitudinal from transverse optical modes is missing at Γ and rough near it. Values above room temperature assume that the phase survives.

## Thermal conductivity of the lattice of polymorph F3

The phonons here are calculated in the learned interatomic potential that was used for the structure search.

Phonons carry heat in two ways. Each mode travels as a particle until it is scattered, which gives κ = Σ c·v·v·τ/V from its heat capacity c, group velocity v and lifetime τ. Where branches lie closer together than their widths, heat also passes between them like a wave. That second part, the coherence, comes from the terms of the Green–Kubo formula that join two different branches at one wave vector, each weighted by a Lorentzian of their difference in frequency with the sum of their widths. It is negligible in simple crystals, but its share grows with temperature, and it can dominate in large or soft cells. Both need the modes' widths, and so the cubic part of the energy.

Polymorph F3's values are those of ordering F3-1 (P1, 40 atoms) alone. It stands for 100% of the weight at 300 K, which is its own and that of any other orderings that weren't calculated and are assigned to it. It is periodic, so disorder among the sites isn't included.

### Polymorph F3

The structure (40 atoms in the primitive cell) is at rest in the potential, and its harmonic constants come from a supercell of 400 atoms.

#### How anharmonic it is

Six supercells were drawn at each temperature from the harmonic phonons' own distribution of displacements, with zero-point motion and without modes under 0.3 THz. The measure is the rms of the force that the harmonic constants miss, over the rms of the whole force. Perturbation theory is taken here to be rough where that passes 0.4.

| T (K) | All atoms | F | V | Dy | Pb |
| --- | --- | --- | --- | --- | --- |
| 100 | 0.200 | 0.199 | 0.192 | 0.249 | 0.206 |
| 300 | 0.299 | 0.316 | 0.275 | 0.285 | 0.270 |
| 600 | 0.444 | 0.473 | 0.381 | 0.426 | 0.429 |

#### Third-order force constants

Each atom of the primitive cell was moved by ±0.03 Å along each axis, together with each atom within 5.13 Å of it, in a supercell of 200 atoms. That took 62,496 supercells. From the force F on a third atom, Φ = −[F(+,+) − F(+,−) − F(−,+) + F(−,−)]/(4h²), where h is the step. The constants were kept for the 35,710 ordered sets of three atoms, the first in the primitive cell, that all lie within that range of one another. They should not depend on the order of the three, and averaging over the orders changed them by 0.38%. They should also sum to zero over any one atom, since moving the whole crystal costs nothing. The cut-off breaks that rule slightly, and restoring it changed them by 1.36%.

#### Widths

A mode decays into two others, or merges with one, at a rate given by the golden rule, and its width is that rate over 2π. The sum runs over a mesh of 120 wave vectors, of which 61 are distinct, with tetrahedra for the conservation of energy. Natural isotopes add a width that doesn't depend on temperature. Widths here are full widths in THz, and a lifetime is τ = 1/(2π × width). These are the optical modes at Γ. The rule fails for a mode that is wider than its frequency, and overstates the isotopes' width in a flat branch. No separate long-range electric term is added to the phonons, so the splitting of longitudinal from transverse optical modes is missing at Γ and rough near it.

| Mode | THz | Width at 100 K | 300 K | 600 K | From isotopes | Lifetime at 300 K (ps) |
| --- | --- | --- | --- | --- | --- | --- |
| 4 | 1.14 | 0.0227 | 0.0791 | 0.1613 | 0.0000 | 2.01 |
| 5 | 1.43 | 0.0244 | 0.0858 | 0.1751 | 0.0000 | 1.85 |
| 6 | 1.47 | 0.0200 | 0.0717 | 0.1466 | 0.0000 | 2.22 |
| 7 | 1.67 | 0.0208 | 0.0728 | 0.1488 | 0.0000 | 2.19 |
| 8 | 1.82 | 0.0263 | 0.0926 | 0.1888 | 0.0000 | 1.72 |
| 9 | 1.85 | 0.0185 | 0.0686 | 0.1413 | 0.0000 | 2.32 |
| 10 | 2.08 | 0.0918 | 0.3088 | 0.6274 | 0.0000 | 0.515 |
| 11 | 2.15 | 0.0254 | 0.0923 | 0.1890 | 0.0000 | 1.72 |
| 12 | 2.17 | 0.0282 | 0.1015 | 0.2076 | 0.0000 | 1.57 |
| 13 | 2.42 | 0.0286 | 0.1061 | 0.2191 | 0.0000 | 1.50 |
| 14 | 2.53 | 0.0391 | 0.1402 | 0.2873 | 0.0000 | 1.13 |
| 15 | 2.61 | 0.0386 | 0.1391 | 0.2862 | 0.0000 | 1.14 |
| 16 | 2.69 | 0.0392 | 0.1441 | 0.2968 | 0.0000 | 1.10 |
| 17 | 2.71 | 0.0390 | 0.1417 | 0.2919 | 0.0000 | 1.12 |
| 18 | 2.84 | 0.0396 | 0.1438 | 0.2965 | 0.0001 | 1.11 |
| 19 | 2.90 | 0.0315 | 0.1197 | 0.2484 | 0.0000 | 1.33 |
| 20 | 3.00 | 0.0442 | 0.1555 | 0.3186 | 0.0000 | 1.02 |
| 21 | 3.04 | 0.0514 | 0.1761 | 0.3592 | 0.0000 | 0.903 |
| 22 | 3.15 | 0.0478 | 0.1698 | 0.3488 | 0.0000 | 0.937 |
| 23 | 3.32 | 0.0437 | 0.1591 | 0.3280 | 0.0001 | 1.00 |
| 24 | 3.45 | 0.0743 | 0.2594 | 0.5319 | 0.0001 | 0.613 |
| 25 | 3.53 | 0.0437 | 0.1565 | 0.3222 | 0.0001 | 1.02 |
| 26 | 3.58 | 0.0465 | 0.1759 | 0.3649 | 0.0001 | 0.905 |
| 27 | 3.77 | 0.0465 | 0.1581 | 0.3233 | 0.0001 | 1.01 |
| 28 | 3.89 | 0.0420 | 0.1554 | 0.3219 | 0.0001 | 1.02 |
| 29 | 3.94 | 0.0721 | 0.2419 | 0.4938 | 0.0000 | 0.658 |
| 30 | 4.11 | 0.0619 | 0.2180 | 0.4482 | 0.0001 | 0.730 |
| 31 | 4.22 | 0.0916 | 0.3011 | 0.6135 | 0.0001 | 0.528 |
| 32 | 4.30 | 0.0601 | 0.2040 | 0.4178 | 0.0000 | 0.780 |
| 33 | 4.37 | 0.0617 | 0.2176 | 0.4499 | 0.0001 | 0.731 |
| 34 | 4.46 | 0.0639 | 0.2207 | 0.4537 | 0.0001 | 0.721 |
| 35 | 4.54 | 0.0730 | 0.2504 | 0.5139 | 0.0000 | 0.635 |
| 36 | 4.61 | 0.0666 | 0.2283 | 0.4682 | 0.0000 | 0.697 |
| 37 | 4.64 | 0.0849 | 0.2916 | 0.5991 | 0.0001 | 0.546 |
| 38 | 4.86 | 0.0747 | 0.2559 | 0.5252 | 0.0001 | 0.622 |
| 39 | 4.95 | 0.0514 | 0.1886 | 0.3914 | 0.0001 | 0.844 |
| 40 | 5.00 | 0.0809 | 0.2828 | 0.5822 | 0.0002 | 0.563 |
| 41 | 5.30 | 0.0702 | 0.2453 | 0.5062 | 0.0000 | 0.649 |
| 42 | 5.35 | 0.0814 | 0.2730 | 0.5595 | 0.0001 | 0.583 |
| 43 | 5.38 | 0.0780 | 0.2622 | 0.5363 | 0.0000 | 0.607 |
| 44 | 5.52 | 0.0820 | 0.2826 | 0.5812 | 0.0000 | 0.563 |
| 45 | 5.73 | 0.0878 | 0.2915 | 0.5962 | 0.0001 | 0.546 |
| 46 | 5.85 | 0.0854 | 0.2894 | 0.5947 | 0.0000 | 0.550 |
| 47 | 6.02 | 0.0746 | 0.2606 | 0.5375 | 0.0001 | 0.611 |
| 48 | 6.09 | 0.0786 | 0.2767 | 0.5714 | 0.0000 | 0.575 |
| 49 | 6.19 | 0.0747 | 0.2534 | 0.5204 | 0.0000 | 0.628 |
| 50 | 6.32 | 0.0998 | 0.3299 | 0.6759 | 0.0001 | 0.482 |
| 51 | 6.47 | 0.0931 | 0.3193 | 0.6582 | 0.0001 | 0.498 |
| 52 | 6.59 | 0.0927 | 0.3002 | 0.6141 | 0.0000 | 0.530 |
| 53 | 6.72 | 0.0993 | 0.3565 | 0.7403 | 0.0001 | 0.446 |
| 54 | 6.76 | 0.0891 | 0.2966 | 0.6077 | 0.0000 | 0.537 |
| 55 | 6.88 | 0.1043 | 0.3335 | 0.6799 | 0.0000 | 0.477 |
| 56 | 7.08 | 0.1233 | 0.3838 | 0.7793 | 0.0000 | 0.415 |
| 57 | 7.20 | 0.0818 | 0.2654 | 0.5432 | 0.0000 | 0.600 |
| 58 | 7.26 | 0.0792 | 0.2688 | 0.5555 | 0.0000 | 0.592 |
| 59 | 7.42 | 0.1105 | 0.3739 | 0.7698 | 0.0000 | 0.426 |
| 60 | 7.72 | 0.1103 | 0.3276 | 0.6620 | 0.0000 | 0.486 |
| 61 | 8.01 | 0.0973 | 0.2972 | 0.6075 | 0.0000 | 0.535 |
| 62 | 8.23 | 0.0888 | 0.3089 | 0.6460 | 0.0000 | 0.515 |
| 63 | 8.36 | 0.1091 | 0.3714 | 0.7779 | 0.0000 | 0.429 |
| 64 | 8.42 | 0.0954 | 0.3061 | 0.6280 | 0.0000 | 0.520 |
| 65 | 8.46 | 0.0838 | 0.2740 | 0.5635 | 0.0000 | 0.581 |
| 66 | 8.75 | 0.1329 | 0.4132 | 0.8401 | 0.0000 | 0.385 |
| 67 | 8.89 | 0.1028 | 0.3074 | 0.6251 | 0.0000 | 0.518 |
| 68 | 9.00 | 0.0822 | 0.2481 | 0.5056 | 0.0000 | 0.641 |
| 69 | 9.14 | 0.0871 | 0.2516 | 0.5082 | 0.0000 | 0.633 |
| 70 | 9.23 | 0.0798 | 0.2322 | 0.4702 | 0.0000 | 0.685 |
| 71 | 9.27 | 0.1229 | 0.3333 | 0.6655 | 0.0000 | 0.478 |
| 72 | 9.34 | 0.1131 | 0.3038 | 0.6066 | 0.0000 | 0.524 |
| 73 | 9.40 | 0.0989 | 0.2840 | 0.5726 | 0.0000 | 0.560 |
| 74 | 9.47 | 0.1449 | 0.4133 | 0.8312 | 0.0000 | 0.385 |
| 75 | 9.55 | 0.1204 | 0.3310 | 0.6641 | 0.0000 | 0.481 |
| 76 | 9.58 | 0.1039 | 0.3057 | 0.6202 | 0.0000 | 0.521 |
| 77 | 9.68 | 0.0914 | 0.2360 | 0.4690 | 0.0000 | 0.674 |
| 78 | 9.73 | 0.0966 | 0.2775 | 0.5603 | 0.0000 | 0.573 |
| 79 | 9.84 | 0.0855 | 0.2408 | 0.4843 | 0.0000 | 0.661 |
| 80 | 9.90 | 0.0969 | 0.2476 | 0.4914 | 0.0000 | 0.643 |
| 81 | 10.09 | 0.1404 | 0.3771 | 0.7530 | 0.0001 | 0.422 |
| 82 | 10.20 | 0.1038 | 0.2730 | 0.5449 | 0.0000 | 0.583 |
| 83 | 10.21 | 0.0877 | 0.2386 | 0.4785 | 0.0000 | 0.667 |
| 84 | 10.27 | 0.0912 | 0.2511 | 0.5044 | 0.0000 | 0.634 |
| 85 | 10.58 | 0.1192 | 0.3225 | 0.6507 | 0.0000 | 0.493 |
| 86 | 10.68 | 0.0928 | 0.2622 | 0.5279 | 0.0000 | 0.607 |
| 87 | 10.86 | 0.1394 | 0.3713 | 0.7406 | 0.0000 | 0.429 |
| 88 | 11.28 | 0.2184 | 0.5781 | 1.1480 | 0.0000 | 0.275 |
| 89 | 11.50 | 0.1645 | 0.5298 | 1.0904 | 0.0000 | 0.300 |
| 90 | 12.05 | 0.1788 | 0.4516 | 0.8937 | 0.0000 | 0.352 |
| 91 | 12.23 | 0.3558 | 0.8746 | 1.7338 | 0.0000 | 0.182 |
| 92 | 12.42 | 0.1608 | 0.4216 | 0.8395 | 0.0000 | 0.377 |
| 93 | 12.61 | 0.2123 | 0.5315 | 1.0513 | 0.0000 | 0.299 |
| 94 | 13.01 | 0.2015 | 0.5134 | 1.0201 | 0.0000 | 0.310 |
| 95 | 13.14 | 0.2301 | 0.6048 | 1.2103 | 0.0000 | 0.263 |
| 96 | 13.43 | 0.2248 | 0.5633 | 1.1153 | 0.0000 | 0.283 |
| 97 | 13.46 | 0.3094 | 0.7086 | 1.3788 | 0.0000 | 0.225 |
| 98 | 13.99 | 0.2284 | 0.5578 | 1.1023 | 0.0000 | 0.285 |
| 99 | 14.16 | 0.2863 | 0.6389 | 1.2406 | 0.0000 | 0.249 |
| 100 | 14.28 | 0.2944 | 0.6680 | 1.3018 | 0.0000 | 0.238 |
| 101 | 14.46 | 0.2495 | 0.5636 | 1.0920 | 0.0000 | 0.282 |
| 102 | 14.92 | 0.2650 | 0.5541 | 1.0546 | 0.0002 | 0.287 |
| 103 | 15.16 | 0.2141 | 0.4779 | 0.9222 | 0.0000 | 0.333 |
| 104 | 15.63 | 0.3532 | 0.7563 | 1.4457 | 0.0000 | 0.210 |
| 105 | 16.70 | 0.3473 | 0.6714 | 1.2554 | 0.0000 | 0.237 |
| 106 | 17.08 | 0.2708 | 0.5273 | 0.9865 | 0.0000 | 0.302 |
| 107 | 17.92 | 0.3299 | 0.6034 | 1.1119 | 0.0000 | 0.264 |
| 108 | 18.16 | 0.2690 | 0.5413 | 1.0201 | 0.0000 | 0.294 |
| 109 | 18.59 | 0.0566 | 0.1057 | 0.1957 | 0.0003 | 1.50 |
| 110 | 18.88 | 0.2723 | 0.4888 | 0.8992 | 0.0000 | 0.326 |
| 111 | 19.09 | 0.2884 | 0.6435 | 1.2342 | 0.0000 | 0.247 |
| 112 | 20.37 | 0.1292 | 0.2326 | 0.4290 | 0.0000 | 0.684 |
| 113 | 22.47 | 0.0990 | 0.1704 | 0.3078 | 0.0001 | 0.934 |
| 114 | 22.53 | 0.0823 | 0.1437 | 0.2605 | 0.0003 | 1.10 |
| 115 | 22.63 | 0.0614 | 0.1064 | 0.1924 | 0.0000 | 1.50 |
| 116 | 22.96 | 0.0513 | 0.0945 | 0.1733 | 0.0001 | 1.68 |
| 117 | 23.08 | 0.0644 | 0.1167 | 0.2126 | 0.0000 | 1.36 |
| 118 | 23.42 | 0.0604 | 0.1040 | 0.1867 | 0.0001 | 1.53 |
| 119 | 23.92 | 0.1131 | 0.1723 | 0.2990 | 0.0000 | 0.924 |
| 120 | 24.25 | 0.0699 | 0.1228 | 0.2205 | 0.0001 | 1.30 |

Over the whole mesh at 300 K, with the branches numbered by frequency and the means weighted by heat capacity:

| Branch | Mean THz | Heat capacity (kJ/(m³ K)) | Mean speed (km/s) | Mean width (THz) | Particle conductivity (mW/(m K)) |
| --- | --- | --- | --- | --- | --- |
| 1 | 0.91 | 25.5 | 1.268 | 0.0549 | 86.9 |
| 2 | 1.06 | 25.5 | 1.092 | 0.0616 | 63.3 |
| 3 | 1.25 | 25.5 | 0.998 | 0.0795 | 54.1 |
| 4 | 1.42 | 25.7 | 0.762 | 0.0891 | 14.6 |
| 5 | 1.57 | 25.7 | 0.535 | 0.0884 | 5.9 |
| 6 | 1.68 | 25.7 | 0.580 | 0.0900 | 6.6 |
| 7 | 1.80 | 25.6 | 0.469 | 0.0973 | 4.0 |
| 8 | 1.91 | 25.6 | 0.427 | 0.1068 | 3.0 |
| 9 | 2.03 | 25.6 | 0.431 | 0.1028 | 3.1 |
| 10 | 2.12 | 25.6 | 0.428 | 0.1148 | 3.0 |
| 11 | 2.21 | 25.5 | 0.358 | 0.1317 | 1.8 |
| 12 | 2.32 | 25.5 | 0.350 | 0.1190 | 1.8 |
| 13 | 2.42 | 25.5 | 0.382 | 0.1327 | 1.8 |
| 14 | 2.51 | 25.5 | 0.342 | 0.1274 | 1.6 |
| 15 | 2.61 | 25.4 | 0.358 | 0.1364 | 1.5 |
| 16 | 2.70 | 25.4 | 0.289 | 0.1402 | 1.0 |
| 17 | 2.80 | 25.4 | 0.326 | 0.1544 | 1.1 |
| 18 | 2.89 | 25.4 | 0.321 | 0.1502 | 1.1 |
| 19 | 2.97 | 25.3 | 0.339 | 0.1580 | 1.2 |
| 20 | 3.06 | 25.3 | 0.318 | 0.1702 | 1.0 |
| 21 | 3.15 | 25.3 | 0.330 | 0.1787 | 1.0 |
| 22 | 3.23 | 25.2 | 0.299 | 0.1691 | 0.9 |
| 23 | 3.35 | 25.2 | 0.341 | 0.1903 | 0.9 |
| 24 | 3.47 | 25.2 | 0.280 | 0.1975 | 0.7 |
| 25 | 3.58 | 25.1 | 0.274 | 0.1936 | 0.6 |
| 26 | 3.67 | 25.1 | 0.279 | 0.1950 | 0.6 |
| 27 | 3.76 | 25.0 | 0.267 | 0.2057 | 0.5 |
| 28 | 3.89 | 25.0 | 0.238 | 0.2303 | 0.4 |
| 29 | 3.97 | 25.0 | 0.252 | 0.2383 | 0.4 |
| 30 | 4.09 | 24.9 | 0.236 | 0.2435 | 0.4 |
| 31 | 4.17 | 24.9 | 0.246 | 0.2331 | 0.4 |
| 32 | 4.26 | 24.8 | 0.256 | 0.2485 | 0.5 |
| 33 | 4.36 | 24.8 | 0.255 | 0.2450 | 0.4 |
| 34 | 4.44 | 24.7 | 0.250 | 0.2188 | 0.5 |
| 35 | 4.53 | 24.7 | 0.270 | 0.2233 | 0.5 |
| 36 | 4.63 | 24.7 | 0.194 | 0.2290 | 0.3 |
| 37 | 4.79 | 24.6 | 0.296 | 0.2481 | 0.5 |
| 38 | 4.91 | 24.5 | 0.319 | 0.2299 | 0.7 |
| 39 | 5.01 | 24.5 | 0.195 | 0.2266 | 0.3 |
| 40 | 5.14 | 24.4 | 0.320 | 0.2427 | 0.8 |
| 41 | 5.28 | 24.3 | 0.223 | 0.2412 | 0.3 |
| 42 | 5.38 | 24.3 | 0.210 | 0.2901 | 0.2 |
| 43 | 5.45 | 24.2 | 0.216 | 0.2945 | 0.3 |
| 44 | 5.55 | 24.2 | 0.300 | 0.2929 | 0.5 |
| 45 | 5.68 | 24.1 | 0.227 | 0.2879 | 0.3 |
| 46 | 5.81 | 24.0 | 0.228 | 0.3082 | 0.3 |
| 47 | 5.94 | 24.0 | 0.222 | 0.2923 | 0.3 |
| 48 | 6.07 | 23.9 | 0.339 | 0.2792 | 0.6 |
| 49 | 6.22 | 23.8 | 0.184 | 0.2662 | 0.2 |
| 50 | 6.34 | 23.7 | 0.263 | 0.2881 | 0.4 |
| 51 | 6.46 | 23.6 | 0.272 | 0.3142 | 0.4 |
| 52 | 6.59 | 23.5 | 0.295 | 0.3003 | 0.5 |
| 53 | 6.72 | 23.5 | 0.283 | 0.3066 | 0.4 |
| 54 | 6.83 | 23.4 | 0.341 | 0.2998 | 0.6 |
| 55 | 6.96 | 23.3 | 0.223 | 0.3512 | 0.3 |
| 56 | 7.06 | 23.2 | 0.223 | 0.3659 | 0.2 |
| 57 | 7.22 | 23.1 | 0.282 | 0.2982 | 0.4 |
| 58 | 7.40 | 23.0 | 0.334 | 0.3150 | 0.5 |
| 59 | 7.57 | 22.9 | 0.317 | 0.3304 | 0.5 |
| 60 | 7.77 | 22.7 | 0.280 | 0.2845 | 0.4 |
| 61 | 7.95 | 22.6 | 0.327 | 0.2851 | 0.5 |
| 62 | 8.14 | 22.4 | 0.315 | 0.3162 | 0.5 |
| 63 | 8.26 | 22.4 | 0.324 | 0.3231 | 0.5 |
| 64 | 8.42 | 22.2 | 0.443 | 0.3070 | 1.0 |
| 65 | 8.60 | 22.1 | 0.332 | 0.3154 | 0.6 |
| 66 | 8.81 | 21.9 | 0.348 | 0.3238 | 0.6 |
| 67 | 8.93 | 21.8 | 0.190 | 0.3094 | 0.2 |
| 68 | 9.02 | 21.8 | 0.142 | 0.2748 | 0.1 |
| 69 | 9.10 | 21.7 | 0.207 | 0.2852 | 0.2 |
| 70 | 9.19 | 21.6 | 0.177 | 0.2708 | 0.2 |
| 71 | 9.25 | 21.6 | 0.186 | 0.2727 | 0.2 |
| 72 | 9.36 | 21.5 | 0.181 | 0.3291 | 0.2 |
| 73 | 9.44 | 21.4 | 0.190 | 0.3253 | 0.2 |
| 74 | 9.51 | 21.4 | 0.180 | 0.2708 | 0.2 |
| 75 | 9.59 | 21.3 | 0.200 | 0.2769 | 0.2 |
| 76 | 9.65 | 21.2 | 0.189 | 0.2715 | 0.2 |
| 77 | 9.72 | 21.2 | 0.164 | 0.2623 | 0.1 |
| 78 | 9.78 | 21.1 | 0.142 | 0.2517 | 0.1 |
| 79 | 9.85 | 21.1 | 0.126 | 0.2839 | 0.1 |
| 80 | 9.91 | 21.0 | 0.107 | 0.2767 | 0.1 |
| 81 | 10.06 | 20.9 | 0.150 | 0.3362 | 0.1 |
| 82 | 10.18 | 20.8 | 0.124 | 0.3021 | 0.1 |
| 83 | 10.28 | 20.7 | 0.224 | 0.3163 | 0.2 |
| 84 | 10.35 | 20.6 | 0.176 | 0.2753 | 0.1 |
| 85 | 10.60 | 20.4 | 0.087 | 0.3408 | 0.0 |
| 86 | 10.68 | 20.4 | 0.091 | 0.2668 | 0.0 |
| 87 | 10.84 | 20.2 | 0.128 | 0.3875 | 0.1 |
| 88 | 11.20 | 19.9 | 0.244 | 0.4941 | 0.2 |
| 89 | 11.73 | 19.4 | 0.382 | 0.5267 | 0.4 |
| 90 | 12.15 | 19.0 | 0.231 | 0.4795 | 0.1 |
| 91 | 12.39 | 18.8 | 0.315 | 0.7149 | 0.2 |
| 92 | 12.57 | 18.6 | 0.304 | 0.5054 | 0.2 |
| 93 | 12.75 | 18.5 | 0.353 | 0.5043 | 0.3 |
| 94 | 13.04 | 18.2 | 0.255 | 0.5095 | 0.2 |
| 95 | 13.23 | 18.0 | 0.152 | 0.5370 | 0.1 |
| 96 | 13.48 | 17.8 | 0.208 | 0.5579 | 0.1 |
| 97 | 13.64 | 17.6 | 0.318 | 0.7213 | 0.2 |
| 98 | 13.98 | 17.3 | 0.265 | 0.6380 | 0.1 |
| 99 | 14.25 | 17.0 | 0.285 | 0.5960 | 0.2 |
| 100 | 14.39 | 16.9 | 0.207 | 0.5903 | 0.1 |
| 101 | 14.60 | 16.7 | 0.621 | 0.5637 | 0.9 |
| 102 | 14.86 | 16.4 | 0.376 | 0.5394 | 0.3 |
| 103 | 15.45 | 15.9 | 1.268 | 0.6619 | 2.7 |
| 104 | 16.08 | 15.3 | 1.185 | 0.6595 | 2.4 |
| 105 | 16.80 | 14.6 | 0.544 | 0.6857 | 0.7 |
| 106 | 17.14 | 14.3 | 0.242 | 0.5518 | 0.1 |
| 107 | 17.45 | 14.0 | 0.615 | 0.5775 | 0.7 |
| 108 | 17.89 | 13.6 | 0.461 | 0.5498 | 0.3 |
| 109 | 18.42 | 13.1 | 0.652 | 0.3223 | 1.1 |
| 110 | 18.74 | 12.8 | 0.262 | 0.3055 | 0.2 |
| 111 | 19.61 | 12.0 | 1.351 | 0.5355 | 2.8 |
| 112 | 20.38 | 11.4 | 0.628 | 0.4171 | 0.7 |
| 113 | 22.38 | 9.8 | 0.379 | 0.1150 | 0.8 |
| 114 | 22.55 | 9.6 | 0.219 | 0.1126 | 0.3 |
| 115 | 22.78 | 9.4 | 0.391 | 0.1164 | 0.9 |
| 116 | 22.99 | 9.3 | 0.288 | 0.1261 | 0.5 |
| 117 | 23.13 | 9.2 | 0.302 | 0.1238 | 0.6 |
| 118 | 23.52 | 8.9 | 0.615 | 0.1431 | 1.7 |
| 119 | 24.17 | 8.4 | 0.738 | 0.1240 | 2.5 |
| 120 | 24.52 | 8.2 | 0.516 | 0.1342 | 1.2 |

The heat capacity comes to 2.54 MJ/(m³ K), and the last column to 0.307 W/(m K). The mean mode moves at 0.34 km/s and has a width of 0.28 THz, against a mean spacing between branches of 24.69/120 = 0.21 THz. Weighted by the particle conductivity, the median speed is 1.67 km/s, the median lifetime 3.2 ps and the median mean free path 6.0 nm.

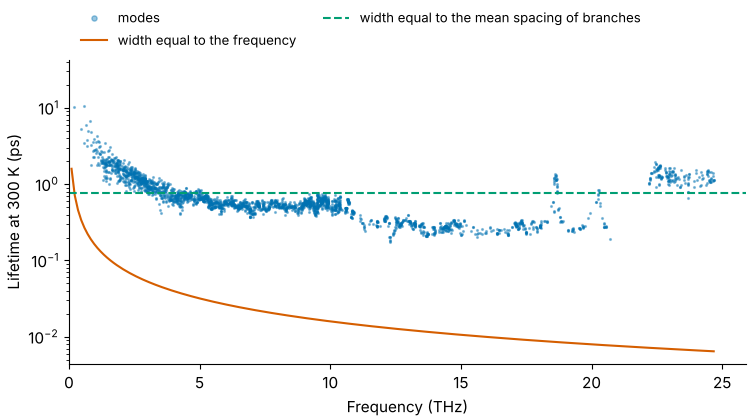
The lifetimes at 300 K of 2,500 modes of F3, picked at random from the mesh's distinct wave vectors. Modes below the dashed line overlap their neighbours, as do some above it where branches crowd. Below the solid line a mode would hardly oscillate, and none of those drawn lies there.

#### The conductivity

Conductivities are in W/(m K). x, y and z are the Cartesian axes in which the conventional cell's unit vectors are a = (1.000, 0.000, 0.000), b = (−0.310, 0.951, 0.000), c = (−0.164, −0.176, 0.971).

| T (K) | xx | yy | zz | yz | xz | xy | Mean as particles | Mean between branches | Mean in total | Width ÷ frequency, capped at 100%, mean by heat capacity |
| --- | --- | --- | --- | --- | --- | --- | --- | --- | --- | --- |
| 50 | 2.324 | 3.001 | 1.635 | 0.071 | 0.167 | 1.164 | 2.284 | 0.037 | 2.320 | 0.6% |
| 100 | 1.084 | 1.349 | 0.770 | 0.027 | 0.061 | 0.446 | 0.935 | 0.133 | 1.068 | 1.5% |
| 150 | 0.835 | 1.005 | 0.606 | 0.017 | 0.037 | 0.282 | 0.599 | 0.216 | 0.815 | 2.3% |
| 200 | 0.751 | 0.878 | 0.557 | 0.012 | 0.028 | 0.212 | 0.449 | 0.280 | 0.729 | 3.0% |
| 300 | 0.698 | 0.788 | 0.541 | 0.007 | 0.020 | 0.149 | 0.307 | 0.368 | 0.676 | 4.4% |
| 400 | 0.680 | 0.756 | 0.550 | 0.005 | 0.017 | 0.119 | 0.237 | 0.425 | 0.662 | 5.8% |
| 500 | 0.671 | 0.741 | 0.564 | 0.003 | 0.015 | 0.100 | 0.193 | 0.466 | 0.659 | 7.2% |
| 600 | 0.666 | 0.734 | 0.579 | 0.002 | 0.014 | 0.088 | 0.162 | 0.497 | 0.660 | 8.5% |
| 750 | 0.663 | 0.731 | 0.600 | 0.001 | 0.014 | 0.075 | 0.131 | 0.533 | 0.664 | 10.6% |
| 900 | 0.664 | 0.731 | 0.618 | 0.000 | 0.013 | 0.065 | 0.110 | 0.561 | 0.671 | 12.7% |

At 300 K the principal values are 0.537, 0.590 and 0.900, and the terms between branches give 54% of the mean. From 300 to 600 K the mean goes as T to the power −0.03, where particles with a classical heat capacity would give −1. The value at 50 K hangs on few modes, and is the least sure.

With the heat capacity C, the mean conductivity gives the diffusivity κ/C, which sets how fast a change of temperature spreads, and the effusivity √(κC), which sets how much heat a surface takes up.

| T (K) | κ (W/(m K)) | C (MJ/(m³ K)) | Diffusivity (mm²/s) | Effusivity (W √s/(m² K)) |
| --- | --- | --- | --- | --- |
| 100 | 1.07 | 1.29 | 0.829 | 1170 |
| 300 | 0.676 | 2.54 | 0.266 | 1310 |
| 600 | 0.660 | 2.92 | 0.226 | 1390 |

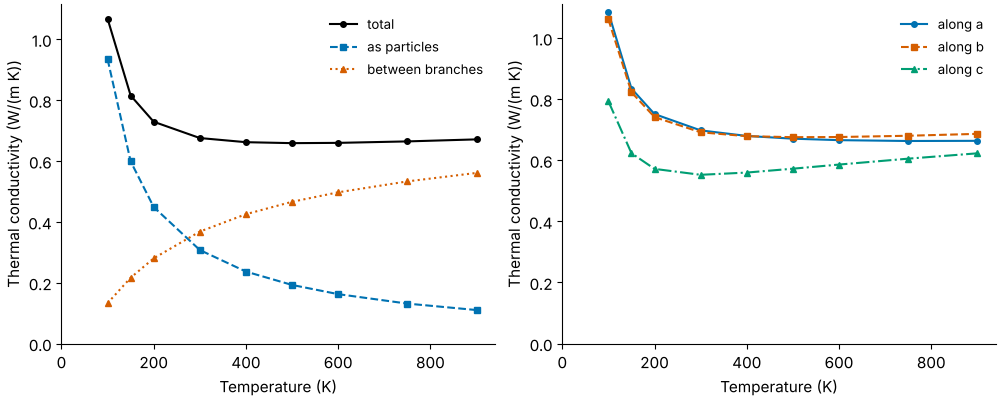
The lattice's thermal conductivity of F3, from the first run (on a mesh, with Lorentzian lines), as the mean over directions with its two parts (left), and in total along the conventional cell's axes (right).

#### Which phonons carry it

| Frequency (THz) | Particle conductivity at 300 K (mW/(m K)) |
| --- | --- |
| 0.00 to 1.23 | 200.1 |
| 1.23 to 2.47 | 49.8 |
| 2.47 to 3.70 | 13.4 |
| 3.70 to 4.94 | 5.4 |
| 4.94 to 6.17 | 4.1 |
| 6.17 to 7.40 | 3.6 |
| 7.40 to 8.64 | 4.3 |
| 8.64 to 9.87 | 2.6 |
| 9.87 to 11.11 | 0.7 |
| 11.11 to 12.34 | 0.8 |
| 12.34 to 13.57 | 1.1 |
| 13.57 to 14.81 | 1.3 |
| 14.81 to 16.04 | 3.9 |
| 16.04 to 17.28 | 2.4 |
| 17.28 to 18.51 | 1.9 |
| 18.51 to 19.74 | 2.8 |
| 19.74 to 20.98 | 1.2 |
| 20.98 to 22.21 | 0.0 |
| 22.21 to 23.45 | 3.6 |
| 23.45 to 24.68 | 4.7 |

| Mean free path up to (nm) | Share of the particle conductivity |
| --- | --- |
| 0.12 | 1.3% |
| 0.24 | 5.7% |
| 0.48 | 13.6% |
| 0.96 | 21.6% |
| 1.9 | 29.9% |
| 3.9 | 40.4% |
| 7.7 | 53.4% |
| 15 | 75.7% |

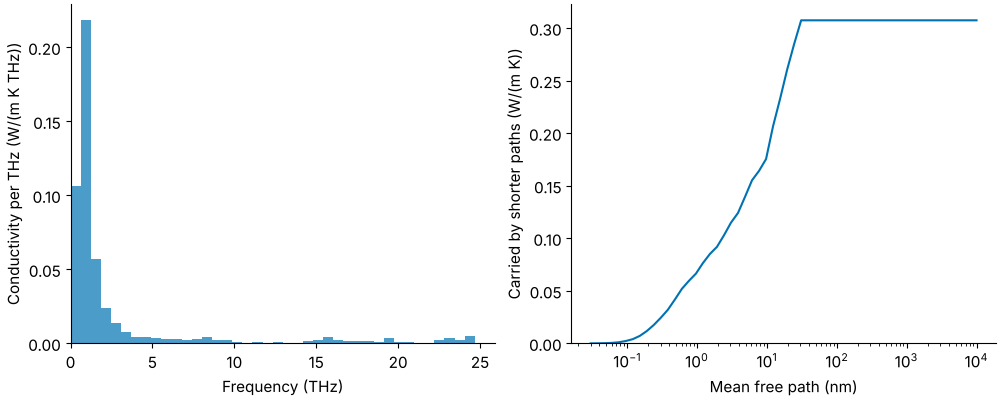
Which phonons of F3 carry the particle part of the conductivity at 300 K, by frequency (left) and accumulated over mean free path (right). Half of it comes from under 0.9 THz, and half from paths shorter than 6.0 nm.

Walls a distance L apart add a rate of about v/L to each mode. This is the mean conductivity with them, taking the terms between branches as unchanged, beside that of an isotopically pure crystal.

| T (K) | Large crystal | L = 10 nm | L = 30 nm | L = 100 nm | L = 1,000 nm | No isotopes |
| --- | --- | --- | --- | --- | --- | --- |
| 100 | 1.07 | 0.471 | 0.655 | 0.853 | 1.04 | 1.07 |
| 300 | 0.676 | 0.562 | 0.615 | 0.652 | 0.673 | 0.676 |
| 600 | 0.660 | 0.621 | 0.642 | 0.653 | 0.659 | 0.660 |

#### Convergence

At 300 K, as means over directions in W/(m K):

| Run | Wave vectors | Range of the constants (Å) | As particles | Between branches | Total |
| --- | --- | --- | --- | --- | --- |
| Main | 120 | 5.13 | 0.307 | 0.368 | 0.676 |
| Coarser mesh | 48 | 5.13 | 0.250 | 0.375 | 0.625 |
| Coarser mesh and shorter range | 48 | 4.20 | 0.250 | 0.374 | 0.624 |

The bar below also uses the test against r²SCAN+rVV10 that was made for the thermal expansion, in which the potential's harmonic forces were 1.01 times DFT's, and its anharmonic ones 0.99 times.

The runs' differences give an error bar on the mean at 300 K. Where the finer mesh gives more, what a mesh misses is taken to go as its spacing. The particle part goes as the harmonic constants to the power 3.5, over the square of the cubic ones, and the coherence roughly as the root of the harmonic ones. Scaling each set to match DFT's forces gives the last two rows.

| Source | Arithmetic | Change (W/(m K)) |
| --- | --- | --- |
| Mesh, carried on to an endless one | (0.676 − 0.625)/(∛(120/48) − 1) | 0.143 |
| Range of the constants | 0.624 − 0.625 | −0.001 |
| The potential against DFT, in the particle part | 0.307 × (0.99²/1.01^3.5 − 1) | −0.016 |
| The potential against DFT, in the coherence | 0.368 × (1/√1.01 − 1) | −0.002 |

The root of the sum of their squares is 0.144 W/(m K).

A finite mesh misses the longest sound waves, and relaxation times treat collisions that keep the crystal momentum as if they resisted the flow. Both tend to make the value too low, and leaving out four-phonon scattering and defects makes it too high.

### The polymorph's values

At 300 K the mean is 0.68 ± 0.14 W/(m K). That bar is the mean's alone, and covers the mesh and the range of the third-order constants, and the potential's difference from DFT. It doesn't cover the harmonic supercell's size, four-phonon scattering, the shift of frequencies with temperature or defects, which may matter more.

At 300 K F3 conducts 0.698, 0.692 and 0.552 W/(m K) along its conventional axes a, b and c. Half of its particle part comes from mean free paths under 6.0 nm, and grains of 30 nm would bring the mean down to 0.615 W/(m K).

The formula for the coherence counts beating within one layer, chain or molecular unit as flow, even where no force joins that unit to the next. So it can overstate the conductivity across weak bonds, and with it the mean, which the bar doesn't cover. With the force constants interpolated between the supercell's own wave vectors, F3 has imaginary modes down to 0.12i THz, which are left out of any sum that meets them. At q = (−1/14, 1/14, 1/7) in the conventional cell's reciprocal axes, interpolation gives 0.12i THz, and a supercell that holds that wave vector gives 0.26 THz. So that mode is an artefact of the interpolation. In F3 44% of the rms force at 600 K isn't harmonic, so its values at that temperature and above are rough. No separate long-range electric term is added to the phonons, so the splitting of longitudinal from transverse optical modes is missing at Γ and rough near it. The values are for a perfect crystal, and assume that the phase survives at each temperature.



## Inelastic neutron scattering of polymorph F3

The phonons here are calculated in the learned interatomic potential that was used for the structure search.

A neutron that creates a phonon loses that phonon's energy, so the scattering at each momentum transfer Q maps the spectrum. For one mode of angular frequency ω and eigenvector e, the strength is |Σ b·exp(−Q·U·Q/2)·(Q·e)/√m|²·(n + 1)·ħ/(2ω). Σ runs over the primitive cell's N atoms, b is the natural element's coherent scattering length in pymatgen's table, U the atom's mean square displacement, m its mass and n the mode's occupation. The dynamical matrix is taken at Q with the atoms' positions in its phases, so e already holds the phase factor through which the atoms interfere. S(Q, E) is the sum of the strengths in an energy bin, averaged over the directions of Q, and divided by N and by the bin's width. Modes under 0.1 THz are left out.

Polymorph F3's values are those of ordering F3-1 (P1, 40 atoms) alone. It stands for 100% of the weight at 300 K, which is its own and that of any other orderings that weren't calculated and are assigned to it. It is periodic, so disorder among the sites isn't included.

### Polymorph F3

The phonons are the learned potential's, from a supercell of 400 atoms. In each of 40 shells of Q, 0.25 1/Å thick, 100 vectors were drawn at random. The table gives S(Q, E) in thousandths of fm² per meV and atom, averaged over ranges of Q in 1/Å. Empty rows are skipped. Below the optical modes the scattering comes from few of the vectors, and is the least sure. Warming fills the low modes, but its thermal factor also weakens every one-phonon line, so the warm spectrum can lie under the cold one at high energies.

| Energy (meV) | 20 K, Q 0 to 2 | 20 K, Q 2 to 4 | 20 K, Q 4 to 6 | 20 K, Q 6 to 8 | 20 K, Q 8 to 10 | 300 K, Q 2 to 10 |
| --- | --- | --- | --- | --- | --- | --- |
| 0.0 to 2.6 | 2.2 | 25.6 | 42.4 | 126.4 | 144.3 | 495.9 |
| 2.6 to 5.2 | 3.4 | 44.7 | 95.2 | 192.0 | 279.9 | 521.6 |
| 5.2 to 7.8 | 4.2 | 68.5 | 152.1 | 270.0 | 393.3 | 470.2 |
| 7.8 to 10.4 | 3.7 | 64.2 | 141.9 | 247.6 | 362.7 | 322.4 |
| 10.4 to 12.9 | 3.4 | 57.1 | 128.1 | 226.7 | 314.9 | 235.5 |
| 12.9 to 15.5 | 3.1 | 42.5 | 98.6 | 169.7 | 253.6 | 160.6 |
| 15.5 to 18.1 | 3.1 | 37.1 | 90.9 | 157.3 | 224.0 | 129.8 |
| 18.1 to 20.7 | 2.3 | 29.0 | 71.9 | 120.2 | 176.2 | 94.3 |
| 20.7 to 23.3 | 2.2 | 25.8 | 63.8 | 108.7 | 157.7 | 74.9 |
| 23.3 to 25.9 | 1.8 | 18.4 | 47.3 | 81.0 | 109.7 | 50.1 |
| 25.9 to 28.5 | 1.8 | 16.7 | 43.5 | 75.8 | 107.0 | 43.4 |
| 28.5 to 31.1 | 1.9 | 14.5 | 35.5 | 62.8 | 90.1 | 36.4 |
| 31.1 to 33.7 | 1.6 | 9.8 | 25.1 | 44.1 | 62.2 | 25.2 |
| 33.7 to 36.3 | 1.7 | 9.3 | 25.0 | 43.9 | 62.8 | 23.9 |
| 36.3 to 38.8 | 3.2 | 14.6 | 38.8 | 68.5 | 96.2 | 32.6 |
| 38.8 to 41.4 | 4.4 | 16.9 | 43.4 | 78.5 | 111.6 | 34.1 |
| 41.4 to 44.0 | 2.7 | 9.4 | 27.4 | 47.5 | 64.9 | 21.8 |
| 44.0 to 46.6 | 1.4 | 4.9 | 13.5 | 24.8 | 35.3 | 12.1 |
| 46.6 to 49.2 | 0.4 | 2.4 | 6.1 | 11.4 | 16.1 | 6.1 |
| 49.2 to 51.8 | 0.8 | 3.8 | 11.4 | 20.2 | 29.3 | 10.3 |
| 51.8 to 54.4 | 0.7 | 5.2 | 14.1 | 24.2 | 35.2 | 12.6 |
| 54.4 to 57.0 | 0.8 | 5.1 | 13.3 | 23.1 | 33.8 | 11.7 |
| 57.0 to 59.6 | 0.7 | 4.1 | 10.9 | 18.4 | 28.7 | 9.3 |
| 59.6 to 62.1 | 0.9 | 3.9 | 10.7 | 18.4 | 26.5 | 9.3 |
| 62.1 to 64.7 | 0.2 | 0.9 | 2.4 | 4.4 | 7.4 | 2.3 |
| 64.7 to 67.3 | 0.2 | 1.1 | 3.2 | 5.4 | 7.9 | 2.6 |
| 67.3 to 69.9 | 0.4 | 1.8 | 4.6 | 8.5 | 12.4 | 4.1 |
| 69.9 to 72.5 | 0.7 | 2.2 | 6.3 | 11.6 | 16.5 | 5.5 |
| 72.5 to 75.1 | 0.6 | 1.6 | 4.6 | 8.0 | 12.1 | 3.8 |
| 75.1 to 77.7 | 0.5 | 1.9 | 4.8 | 8.6 | 12.1 | 3.7 |
| 77.7 to 80.3 | 0.2 | 0.5 | 1.4 | 2.7 | 4.1 | 1.2 |
| 80.3 to 82.9 | 0.1 | 0.6 | 1.7 | 2.5 | 4.2 | 1.1 |
| 82.9 to 85.5 | 0.2 | 0.9 | 2.5 | 4.2 | 6.0 | 1.6 |
| 85.5 to 88.0 | 0.0 | 0.1 | 0.2 | 0.4 | 0.4 | 0.2 |
| 90.6 to 93.2 | 0.2 | 1.1 | 2.9 | 5.1 | 7.2 | 1.8 |
| 93.2 to 95.8 | 0.4 | 2.3 | 6.1 | 10.6 | 15.0 | 3.8 |
| 95.8 to 98.4 | 0.1 | 1.0 | 2.5 | 4.3 | 6.0 | 1.6 |
| 98.4 to 101.0 | 0.1 | 0.8 | 1.8 | 3.0 | 4.9 | 1.2 |
| 101.0 to 103.6 | 0.1 | 0.6 | 1.5 | 2.7 | 3.5 | 0.9 |

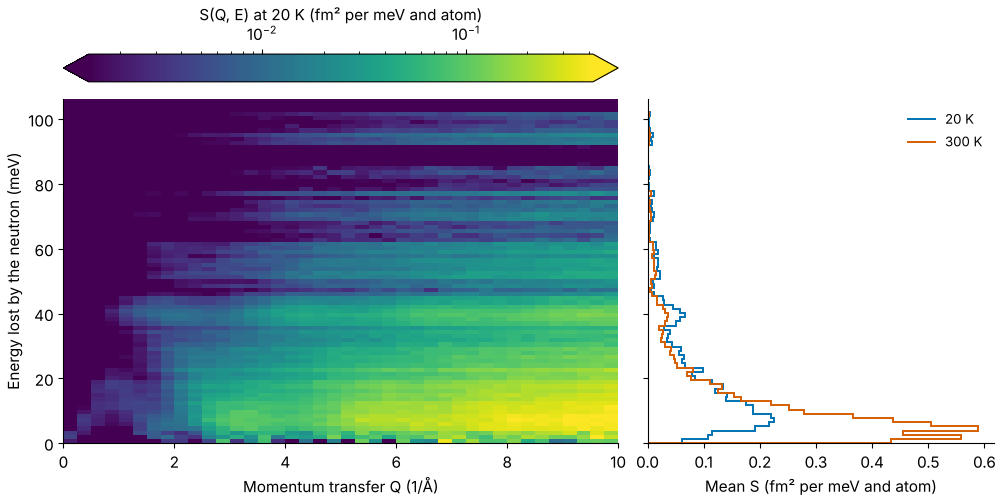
The coherent one-phonon scattering by a powder of F3 at 20 K (left, on a logarithmic scale), and its mean over Q from 2 to 10 1/Å at two temperatures (right). The speckle comes from sampling 100 vectors in each shell of Q.

These are the peaks of the mean spectrum at 20 K. A peak is a bin, 1.29 meV wide, that stands over three combined standard errors above the dip between it and any higher one. The search starts after the first bin that lies wholly above 0.1 THz, and at most the ten highest are listed.

| Energy (meV) | THz | S (fm² per meV and atom) | Standard error of S over ten batches of directions |
| --- | --- | --- | --- |
| 7.1 | 1.72 | 0.2250 | ±0.0016 |
| 17.5 | 4.23 | 0.1336 | ±0.0016 |
| 22.7 | 5.48 | 0.0995 | ±0.0011 |
| 26.5 | 6.42 | 0.0656 | ±0.0008 |
| 34.3 | 8.30 | 0.0404 | ±0.0008 |
| 39.5 | 9.55 | 0.0667 | ±0.0009 |
| 48.6 | 11.74 | 0.0120 | ±0.0003 |
| 52.4 | 12.68 | 0.0224 | ±0.0003 |
| 56.3 | 13.62 | 0.0191 | ±0.0004 |
| 58.9 | 14.25 | 0.0188 | ±0.0003 |

### Limits

As a test, six supercells were drawn from the harmonic phonons' own distribution of displacements, with zero-point motion. This is the rms force that the harmonic constants miss in them, as a share of the whole, at the first of 100, 300 and 600 K where it passes 40%. A large share need not shift an element's mean frequency much.

| T (K) | All atoms of F3 | F | V | Dy | Pb |
| --- | --- | --- | --- | --- | --- |
| 600 | 44% | 47% | 38% | 43% | 43% |

The bars cover the sampling alone. Incoherent scattering, absorption, scattering by several phonons and the modes' widths are left out, as is which Q and E an instrument can reach. With the force constants interpolated between the supercell's own wave vectors, F3 has imaginary modes down to 0.12i THz, which are left out of any sum that meets them. At q = (−1/14, 1/14, 1/7) in the conventional cell's reciprocal axes, interpolation gives 0.12i THz, and a supercell that holds that wave vector gives 0.26 THz. So that mode is an artefact of the interpolation. In F3 44% of the rms force at 600 K isn't harmonic, so its values at that temperature and above are rough. No separate long-range electric term is added to the phonons, so the splitting of longitudinal from transverse optical modes is missing at Γ and rough near it. Neutrons are strongly absorbed by natural Dy, and that absorption is left out.

## Powder patterns and thermal motion of polymorph F3

DFT here is VASP in r²SCAN+rVV10.

The phonons here are calculated in the learned interatomic potential that was used for the structure search.

A powder pattern is how a laboratory would recognise the phase. The lines' places follow from the cell by Bragg's law, λ = 2d sin θ, and their strengths from the structure factor F = Σ f·exp(−2π² g·U·g)·exp(2πi g·r), summed over the atoms. Here g is the reciprocal vector of length 1/d, r an atom's place, U its tensor of mean square displacements, and f its scattering strength. For X-rays f starts at the atomic number and falls with sin θ/λ, and for neutrons it's a fixed length, which doesn't grow with the atomic number. Both come from standard tables for neutral, natural atoms. The wavelength is set to λ = 1.5406 Å (copper Kα₁) throughout.

Polymorph F3's values are those of ordering F3-1 (P1, 40 atoms) alone. It stands for 100% of the weight at 300 K, which is its own and that of any other orderings that weren't calculated and are assigned to it. It is periodic, so disorder among the sites isn't included.

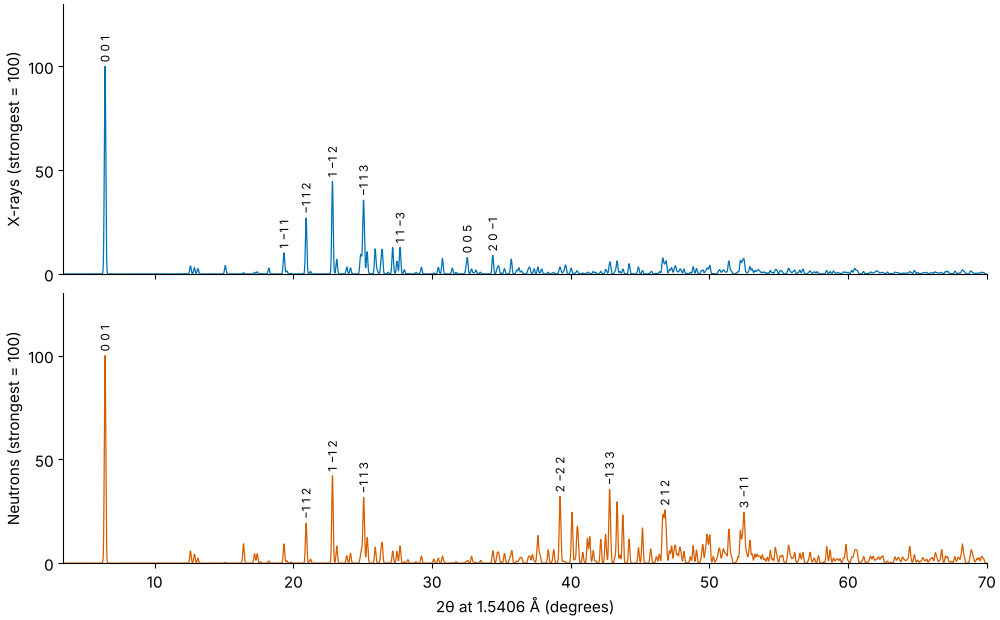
The calculated powder pattern of F3, for X-rays (top) and neutrons (bottom). Lines are given a full width of 0.12°, and some strong peaks are labelled, in the conventional cell of F3, by the reflection that adds the most at their top.

### Polymorph F3

DFT's static cell, in P1, has a = 5.457, b = 7.422 and c = 14.026 Å, with α = 96.2°, β = 99.8° and γ = 108.2°. The thermal strain comes from the learned potential's phonons in twelve strained cells. To first order it is the elastic compliance times Σ E·γ/V, where E is a mode's energy with its zero-point part, γ its Grüneisen tensor and V the volume. At 300 K that gives 0.82%, 1.42% and 0.95% along a, b and c. The cell then has a = 5.502, b = 7.527 and c = 14.159 Å, with α = 96.1°, β = 99.7° and γ = 108.6°, which is 3.0% larger in volume. The fractional coordinates are left as DFT's.

#### Thermal motion

An atom of mass m has U = Σ E·e·e*/(m·ω²), averaged over the mesh's wave vectors and summed over the branches, where E is a mode's energy with its zero-point part and e the atom's part of its eigenvector. These come from the learned potential's harmonic phonons, on a mesh of 12×8×4. A finite mesh misses a little of the longest waves' motion. At 300 K the distinct sites have the following, in Å², with B = 8π²U for the mean.

| Element and Wyckoff letter | x | y | z | Least U | Middle | Greatest | Mean U | B |
| --- | --- | --- | --- | --- | --- | --- | --- | --- |
| F a | 0.5322 | 0.3612 | 0.5249 | 0.0129 | 0.0155 | 0.0310 | 0.0198 | 1.56 |
| F a | 0.3818 | 0.5020 | 0.9695 | 0.0100 | 0.0199 | 0.0294 | 0.0198 | 1.56 |
| F a | 0.0641 | 0.0300 | 0.6663 | 0.0134 | 0.0365 | 0.0476 | 0.0325 | 2.56 |
| F a | 0.1072 | 0.5354 | 0.1032 | 0.0096 | 0.0161 | 0.0267 | 0.0175 | 1.38 |
| F a | 0.7632 | 0.1756 | 0.1005 | 0.0084 | 0.0151 | 0.0243 | 0.0160 | 1.26 |
| F a | 0.8766 | 0.6764 | 0.4978 | 0.0121 | 0.0160 | 0.0334 | 0.0205 | 1.62 |
| F a | 0.8383 | 0.9489 | 0.9384 | 0.0106 | 0.0197 | 0.0266 | 0.0190 | 1.50 |
| F a | 0.2365 | 0.1792 | 0.0687 | 0.0102 | 0.0165 | 0.0232 | 0.0166 | 1.31 |
| F a | 0.6316 | 0.4820 | 0.1569 | 0.0086 | 0.0155 | 0.0226 | 0.0156 | 1.23 |
| F a | 0.3237 | 0.8658 | 0.3492 | 0.0117 | 0.0174 | 0.0231 | 0.0174 | 1.37 |
| F a | 0.5251 | 0.0226 | 0.7345 | 0.0118 | 0.0318 | 0.0451 | 0.0296 | 2.34 |
| F a | 0.8304 | 0.5804 | 0.9354 | 0.0148 | 0.0178 | 0.0240 | 0.0189 | 1.49 |
| F a | 0.7918 | 0.7872 | 0.0811 | 0.0111 | 0.0163 | 0.0232 | 0.0169 | 1.33 |
| F a | 0.1516 | 0.0968 | 0.2532 | 0.0096 | 0.0127 | 0.0196 | 0.0140 | 1.10 |
| F a | 0.5504 | 0.1942 | 0.8992 | 0.0116 | 0.0220 | 0.0325 | 0.0220 | 1.74 |
| F a | 0.8563 | 0.3634 | 0.6834 | 0.0138 | 0.0304 | 0.0313 | 0.0252 | 1.99 |
| F a | 0.0266 | 0.4682 | 0.2837 | 0.0104 | 0.0218 | 0.0271 | 0.0198 | 1.56 |
| F a | 0.3951 | 0.8309 | 0.9796 | 0.0126 | 0.0201 | 0.0282 | 0.0203 | 1.60 |
| F a | 0.7475 | 0.7682 | 0.3057 | 0.0101 | 0.0175 | 0.0291 | 0.0189 | 1.49 |
| F a | 0.4910 | 0.6789 | 0.8261 | 0.0116 | 0.0251 | 0.0381 | 0.0249 | 1.97 |
| F a | 0.6107 | 0.0235 | 0.5470 | 0.0108 | 0.0283 | 0.0372 | 0.0254 | 2.01 |
| F a | 0.3883 | 0.9092 | 0.1652 | 0.0093 | 0.0109 | 0.0237 | 0.0146 | 1.16 |
| F a | 0.3706 | 0.6207 | 0.4599 | 0.0088 | 0.0170 | 0.0212 | 0.0157 | 1.24 |
| F a | 0.1478 | 0.8945 | 0.8193 | 0.0155 | 0.0253 | 0.0280 | 0.0229 | 1.81 |
| F a | 0.9759 | 0.3732 | 0.5132 | 0.0097 | 0.0176 | 0.0350 | 0.0208 | 1.64 |
| F a | 0.1764 | 0.6584 | 0.6468 | 0.0120 | 0.0343 | 0.0369 | 0.0277 | 2.19 |
| F a | 0.0618 | 0.0487 | 0.4583 | 0.0087 | 0.0147 | 0.0228 | 0.0154 | 1.22 |
| F a | 0.0797 | 0.2083 | 0.8432 | 0.0117 | 0.0182 | 0.0219 | 0.0173 | 1.36 |
| F a | 0.4215 | 0.3349 | 0.7496 | 0.0149 | 0.0262 | 0.0537 | 0.0316 | 2.49 |
| F a | 0.5260 | 0.4019 | 0.3255 | 0.0095 | 0.0116 | 0.0318 | 0.0176 | 1.39 |
| F a | 0.7120 | 0.6558 | 0.6551 | 0.0107 | 0.0370 | 0.0473 | 0.0316 | 2.50 |
| F a | 0.7454 | 0.1407 | 0.3240 | 0.0096 | 0.0150 | 0.0233 | 0.0160 | 1.26 |
| V a | 0.8569 | 0.5122 | 0.5998 | 0.0093 | 0.0120 | 0.0148 | 0.0121 | 0.95 |
| V a | 0.6141 | 0.7231 | 0.9497 | 0.0088 | 0.0111 | 0.0117 | 0.0105 | 0.83 |
| V a | 0.2935 | 0.1036 | 0.7753 | 0.0104 | 0.0132 | 0.0164 | 0.0133 | 1.05 |
| Dy a | 0.9662 | 0.2976 | 0.9840 | 0.0085 | 0.0090 | 0.0120 | 0.0098 | 0.78 |
| Dy a | 0.1781 | 0.3135 | 0.3908 | 0.0074 | 0.0084 | 0.0104 | 0.0087 | 0.69 |
| Dy a | 0.0288 | 0.7253 | 0.2124 | 0.0076 | 0.0091 | 0.0113 | 0.0093 | 0.74 |
| Pb a | 0.5220 | 0.2111 | 0.1987 | 0.0069 | 0.0086 | 0.0100 | 0.0085 | 0.67 |
| Pb a | 0.6716 | 0.8606 | 0.4385 | 0.0076 | 0.0103 | 0.0129 | 0.0103 | 0.81 |

| T (K) | Mean U of F | Mean U of V | Mean U of Dy | Mean U of Pb |
| --- | --- | --- | --- | --- |
| 0 | 0.0046 | 0.0019 | 0.0011 | 0.0010 |
| 100 | 0.0083 | 0.0045 | 0.0033 | 0.0033 |
| 200 | 0.0143 | 0.0082 | 0.0063 | 0.0063 |
| 300 | 0.0207 | 0.0120 | 0.0093 | 0.0094 |
| 400 | 0.0272 | 0.0158 | 0.0124 | 0.0125 |
| 600 | 0.0403 | 0.0236 | 0.0185 | 0.0187 |
| 900 | 0.0602 | 0.0353 | 0.0277 | 0.0280 |

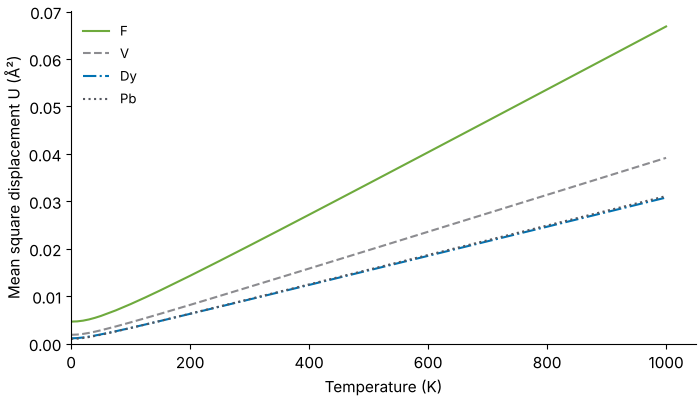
The harmonic mean square displacement along one direction in F3, averaged over directions and over each element's atoms. What remains at 0 K is zero-point motion.

#### The strongest X-ray line, worked through

For 0 0 1, d = 13.7499 Å, so 2θ = 6.42° and sin θ/λ = 0.0364 per Å. Each element's sum is over its atoms in the calculated cell of 40, and holds their phases and thermal factors.

| Element | f (electrons) | Sum, real part | Imaginary part |
| --- | --- | --- | --- |
| F | 8.90 | 0.397 | −0.399 |
| V | 22.57 | 0.298 | −1.883 |
| Dy | 65.25 | 0.455 | 1.504 |
| Pb | 81.31 | −0.609 | 1.324 |

Adding f times each sum gives |F| = 160.0 electrons. The line's strength is |F|² times the number of equivalent reflections, 2, times the Lorentz and polarisation factor (1 + cos²2θ)/(sin²θ·cos θ) = 634.3. Neutrons have the same form without the factor 1 + cos²2θ.

#### Lines

From 2θ = 3.1° to 70°, 283 distinct reflections reach 1% of the strongest for X-rays or for neutrons. These are the 150 strongest. Reflections that overlap are listed apart.

| h k l | d (Å) | 2θ (°) | Equivalents | X-ray F (electrons) | X-ray strength (strongest = 100) | Neutron F (fm) | Neutron strength (strongest = 100) |
| --- | --- | --- | --- | --- | --- | --- | --- |
| 0 0 1 | 13.7499 | 6.42 | 2 | 160.0 | 100.0 | 36.6 | 100.0 |
| 0 1 0 | 7.0296 | 12.58 | 2 | 62.2 | 3.9 | 17.2 | 5.8 |
| 0 0 2 | 6.8749 | 12.87 | 2 | 56.7 | 3.1 | 15.2 | 4.3 |
| 0 1 1 | 5.8656 | 15.09 | 2 | 76.2 | 4.0 | 4.8 | 0.3 |
| 0 1 −2 | 5.3983 | 16.41 | 2 | 32.0 | 0.6 | 28.3 | 9.3 |
| 1 0 −1 | 5.1508 | 17.20 | 2 | 38.5 | 0.8 | 20.7 | 4.5 |
| 1 0 0 | 5.0938 | 17.40 | 2 | 45.5 | 1.1 | 20.9 | 4.5 |
| −1 1 1 | 4.8627 | 18.23 | 2 | 77.9 | 2.9 | 10.6 | 1.1 |
| 1 0 −2 | 4.5921 | 19.31 | 2 | 97.8 | 4.0 | 16.0 | 2.2 |
| 1 −1 1 | 4.5888 | 19.33 | 2 | 118.5 | 5.9 | 28.8 | 7.0 |
| −1 1 2 | 4.2425 | 20.92 | 2 | 275.6 | 27.0 | 51.6 | 19.2 |
| 1 −1 2 | 3.8938 | 22.82 | 2 | 387.5 | 44.6 | 83.0 | 42.1 |
| 1 0 −3 | 3.8425 | 23.13 | 2 | 156.5 | 7.1 | 37.1 | 8.2 |
| 1 0 2 | 3.7274 | 23.85 | 2 | 111.4 | 3.4 | 25.1 | 3.5 |
| 1 1 −1 | 3.6869 | 24.12 | 2 | 105.6 | 2.9 | 29.5 | 4.8 |
| 1 1 0 | 3.5816 | 24.84 | 2 | 174.9 | 7.6 | 22.1 | 2.5 |
| 0 1 3 | 3.5701 | 24.92 | 2 | 140.3 | 4.9 | 32.8 | 5.5 |
| 0 2 −1 | 3.5543 | 25.03 | 2 | 251.4 | 15.4 | 37.8 | 7.3 |
| −1 1 3 | 3.5487 | 25.07 | 2 | 290.1 | 20.5 | 67.8 | 23.5 |
| 1 1 −2 | 3.5409 | 25.13 | 2 | 149.0 | 5.4 | 30.9 | 4.8 |
| 0 2 0 | 3.5148 | 25.32 | 2 | 210.3 | 10.6 | 43.4 | 9.4 |
| 1 −2 0 | 3.5108 | 25.35 | 2 | 28.1 | 0.2 | 25.7 | 3.3 |
| 0 0 4 | 3.4375 | 25.90 | 2 | 229.5 | 12.0 | 40.0 | 7.7 |
| −1 2 1 | 3.3833 | 26.32 | 2 | 148.5 | 4.8 | 33.7 | 5.3 |
| 0 2 −2 | 3.3720 | 26.41 | 2 | 220.6 | 10.6 | 43.1 | 8.6 |
| 1 1 1 | 3.2805 | 27.16 | 2 | 243.1 | 12.2 | 35.3 | 5.4 |
| 1 −1 3 | 3.2444 | 27.47 | 2 | 174.5 | 6.1 | 36.2 | 5.6 |
| 1 1 −3 | 3.2187 | 27.69 | 2 | 254.4 | 12.8 | 44.4 | 8.3 |
| 0 2 −3 | 3.0526 | 29.23 | 2 | 135.1 | 3.2 | 29.8 | 3.4 |
| 0 2 2 | 2.9328 | 30.45 | 2 | 140.8 | 3.2 | 26.4 | 2.5 |
| 1 1 2 | 2.9054 | 30.75 | 2 | 217.5 | 7.5 | 30.0 | 3.1 |
| 1 1 −4 | 2.8413 | 31.46 | 2 | 136.3 | 2.8 | 7.4 | 0.2 |
| 0 0 5 | 2.7500 | 32.53 | 2 | 208.0 | 6.0 | 5.6 | 0.1 |
| 0 1 −5 | 2.7239 | 32.85 | 2 | 115.1 | 1.8 | 30.5 | 2.8 |
| 2 0 −1 | 2.6066 | 34.38 | 2 | 266.3 | 8.8 | 43.2 | 5.3 |
| 0 2 3 | 2.5838 | 34.69 | 2 | 137.5 | 2.3 | 31.8 | 2.8 |
| 2 0 −2 | 2.5754 | 34.81 | 2 | 173.2 | 3.6 | 40.2 | 4.4 |
| 2 0 0 | 2.5469 | 35.21 | 2 | 136.5 | 2.2 | 37.4 | 3.8 |
| 2 −2 0 | 2.5126 | 35.71 | 2 | 168.7 | 3.3 | 19.2 | 1.0 |
| −2 2 1 | 2.5119 | 35.72 | 2 | 179.4 | 3.7 | 17.0 | 0.8 |
| −1 1 5 | 2.5091 | 35.76 | 2 | 42.7 | 0.2 | 42.9 | 4.8 |
| 1 −3 0 | 2.4758 | 36.25 | 2 | 161.8 | 2.9 | 18.7 | 0.9 |
| 0 1 5 | 2.4242 | 37.05 | 2 | 154.5 | 2.5 | 33.6 | 2.8 |
| 2 0 1 | 2.4131 | 37.23 | 2 | 34.3 | 0.1 | 41.6 | 4.2 |
| 1 −3 2 | 2.3882 | 37.63 | 2 | 180.6 | 3.3 | 71.6 | 12.2 |
| 0 3 −2 | 2.3437 | 38.38 | 2 | 78.3 | 0.6 | 47.4 | 5.2 |
| −2 1 4 | 2.3204 | 38.78 | 2 | 80.7 | 0.6 | 53.1 | 6.4 |
| 2 0 −4 | 2.2961 | 39.20 | 2 | 60.6 | 0.3 | 74.6 | 12.3 |
| 2 −2 2 | 2.2944 | 39.23 | 2 | 96.0 | 0.9 | 83.2 | 15.3 |
| −2 2 3 | 2.2917 | 39.28 | 2 | 123.4 | 1.4 | 49.8 | 5.5 |
| 0 2 4 | 2.2710 | 39.65 | 2 | 179.1 | 2.9 | 5.3 | 0.1 |
| 0 3 1 | 2.2471 | 40.09 | 2 | 69.8 | 0.4 | 106.3 | 24.0 |
| 1 0 5 | 2.2279 | 40.46 | 2 | 94.6 | 0.8 | 81.4 | 13.8 |
| 2 1 −1 | 2.2237 | 40.53 | 2 | 32.2 | 0.1 | 56.3 | 6.6 |
| 2 1 −2 | 2.2234 | 40.54 | 2 | 60.4 | 0.3 | 40.5 | 3.4 |
| 1 2 2 | 2.2063 | 40.87 | 2 | 76.4 | 0.5 | 50.5 | 5.2 |
| 1 −2 5 | 2.1891 | 41.20 | 2 | 102.0 | 0.9 | 76.5 | 11.8 |
| 1 1 −6 | 2.1806 | 41.37 | 2 | 60.7 | 0.3 | 77.1 | 11.9 |
| 2 1 0 | 2.1680 | 41.62 | 2 | 119.4 | 1.2 | 54.4 | 5.9 |
| −1 2 5 | 2.1414 | 42.17 | 2 | 126.3 | 1.3 | 76.6 | 11.4 |
| 2 −3 0 | 2.1261 | 42.48 | 2 | 61.2 | 0.3 | 56.6 | 6.1 |
| 2 −2 3 | 2.1243 | 42.52 | 2 | 144.2 | 1.6 | 66.2 | 8.4 |
| −1 3 3 | 2.1120 | 42.78 | 2 | 136.7 | 1.4 | 85.6 | 13.9 |
| 0 3 −4 | 2.1115 | 42.79 | 2 | 117.5 | 1.1 | 78.5 | 11.6 |
| −2 1 5 | 2.1101 | 42.82 | 2 | 76.1 | 0.4 | 44.0 | 3.7 |
| 2 0 −5 | 2.1081 | 42.86 | 2 | 192.0 | 2.8 | 73.6 | 10.2 |
| 1 −3 4 | 2.0858 | 43.35 | 2 | 285.4 | 6.0 | 125.7 | 29.2 |
| 0 1 6 | 2.0766 | 43.55 | 2 | 130.0 | 1.2 | 45.6 | 3.8 |
| 2 1 1 | 2.0679 | 43.74 | 2 | 72.4 | 0.4 | 71.8 | 9.4 |
| 2 1 −4 | 2.0667 | 43.77 | 2 | 167.3 | 2.0 | 89.4 | 14.5 |
| 2 0 3 | 2.0472 | 44.21 | 2 | 245.4 | 4.3 | 79.0 | 11.1 |
| 1 −1 6 | 2.0178 | 44.88 | 2 | 207.0 | 2.9 | 61.5 | 6.6 |
| 0 2 5 | 2.0057 | 45.17 | 2 | 158.7 | 1.7 | 99.2 | 16.9 |
| 1 0 −7 | 1.9813 | 45.76 | 2 | 77.6 | 0.4 | 60.6 | 6.2 |
| 0 0 7 | 1.9643 | 46.18 | 2 | 49.5 | 0.2 | 42.3 | 3.0 |
| 0 3 −5 | 1.9564 | 46.37 | 2 | 15.7 | 0.0 | 44.3 | 3.2 |
| 2 −2 4 | 1.9469 | 46.61 | 2 | 286.1 | 5.2 | 88.2 | 12.7 |
| −2 3 3 | 1.9468 | 46.62 | 2 | 123.3 | 1.0 | 52.5 | 4.5 |
| −2 2 5 | 1.9439 | 46.69 | 2 | 241.5 | 3.7 | 88.6 | 12.7 |
| 2 1 2 | 1.9406 | 46.77 | 2 | 132.8 | 1.1 | 68.5 | 7.6 |
| −1 3 4 | 1.9401 | 46.79 | 2 | 147.5 | 1.4 | 66.2 | 7.1 |
| 1 3 −2 | 1.9395 | 46.80 | 2 | 74.4 | 0.3 | 42.2 | 2.9 |
| 2 1 −5 | 1.9393 | 46.81 | 2 | 63.2 | 0.2 | 46.2 | 3.5 |
| 1 3 −1 | 1.9363 | 46.89 | 2 | 300.9 | 5.6 | 86.7 | 12.1 |
| 1 1 −7 | 1.9267 | 47.13 | 2 | 169.6 | 1.8 | 52.3 | 4.4 |
| 2 0 −6 | 1.9212 | 47.27 | 2 | 224.5 | 3.1 | 72.0 | 8.2 |
| 1 −3 5 | 1.9140 | 47.46 | 2 | 174.7 | 1.8 | 60.0 | 5.7 |
| −2 1 6 | 1.9103 | 47.56 | 2 | 226.7 | 3.1 | 56.9 | 5.1 |
| 1 3 −3 | 1.9051 | 47.70 | 2 | 135.3 | 1.1 | 52.4 | 4.3 |
| −1 2 6 | 1.8994 | 47.85 | 2 | 176.8 | 1.9 | 65.2 | 6.6 |
| 1 3 0 | 1.8959 | 47.94 | 2 | 173.1 | 1.8 | 53.7 | 4.5 |
| −1 1 7 | 1.8879 | 48.16 | 2 | 199.8 | 2.3 | 60.6 | 5.7 |
| 1 −4 0 | 1.8712 | 48.62 | 2 | 120.1 | 0.8 | 44.9 | 3.1 |
| 2 0 4 | 1.8637 | 48.83 | 2 | 249.0 | 3.5 | 75.0 | 8.5 |
| 0 2 −7 | 1.8551 | 49.07 | 2 | 208.7 | 2.4 | 58.0 | 5.0 |
| 1 2 4 | 1.8401 | 49.49 | 2 | 110.6 | 0.7 | 53.4 | 4.2 |
| 1 3 −4 | 1.8386 | 49.54 | 2 | 159.3 | 1.4 | 61.1 | 5.5 |
| 2 2 −1 | 1.8326 | 49.71 | 2 | 145.8 | 1.2 | 62.2 | 5.6 |
| −1 4 1 | 1.8290 | 49.81 | 2 | 152.7 | 1.3 | 67.3 | 6.6 |
| −2 3 4 | 1.8281 | 49.84 | 2 | 163.4 | 1.4 | 67.5 | 6.6 |
| 1 3 1 | 1.8250 | 49.93 | 2 | 147.3 | 1.2 | 55.6 | 4.5 |
| 2 2 −3 | 1.8216 | 50.03 | 2 | 268.8 | 3.9 | 93.0 | 12.5 |
| 0 1 7 | 1.8131 | 50.28 | 2 | 72.2 | 0.3 | 47.3 | 3.2 |
| 0 3 −6 | 1.7994 | 50.69 | 2 | 94.3 | 0.5 | 45.3 | 2.9 |
| 3 −1 0 | 1.7973 | 50.76 | 2 | 170.5 | 1.5 | 57.9 | 4.7 |
| 0 2 6 | 1.7850 | 51.13 | 2 | 113.1 | 0.7 | 51.1 | 3.6 |
| 0 4 −1 | 1.7820 | 51.22 | 2 | 122.7 | 0.8 | 49.1 | 3.3 |
| 2 −2 5 | 1.7772 | 51.37 | 2 | 180.2 | 1.6 | 57.5 | 4.6 |
| 1 −1 7 | 1.7762 | 51.40 | 2 | 239.4 | 2.9 | 73.9 | 7.5 |
| −2 2 6 | 1.7744 | 51.46 | 2 | 145.9 | 1.1 | 59.1 | 4.8 |
| 2 2 −4 | 1.7705 | 51.58 | 2 | 166.0 | 1.4 | 50.4 | 3.5 |
| 2 −4 0 | 1.7554 | 52.06 | 2 | 143.4 | 1.0 | 46.2 | 2.9 |
| 1 1 6 | 1.7502 | 52.22 | 2 | 248.5 | 3.0 | 77.3 | 8.1 |
| 1 3 −5 | 1.7497 | 52.24 | 2 | 232.4 | 2.6 | 65.1 | 5.7 |
| 2 −4 1 | 1.7462 | 52.35 | 2 | 203.7 | 2.0 | 65.7 | 5.8 |
| 1 0 −8 | 1.7462 | 52.35 | 2 | 212.4 | 2.2 | 49.7 | 3.3 |
| 0 4 −3 | 1.7436 | 52.43 | 2 | 279.1 | 3.8 | 75.3 | 7.6 |
| 3 −2 1 | 1.7424 | 52.47 | 2 | 118.7 | 0.7 | 52.9 | 3.7 |
| 3 −1 1 | 1.7415 | 52.51 | 2 | 307.6 | 4.6 | 110.0 | 16.2 |
| 0 1 −8 | 1.7396 | 52.57 | 2 | 94.1 | 0.4 | 46.8 | 2.9 |
| 3 0 −2 | 1.7376 | 52.63 | 2 | 86.9 | 0.4 | 45.1 | 2.7 |
| −2 4 1 | 1.7363 | 52.67 | 2 | 85.2 | 0.3 | 47.8 | 3.0 |
| −3 1 4 | 1.7285 | 52.93 | 2 | 259.6 | 3.2 | 85.6 | 9.7 |
| 2 2 1 | 1.7240 | 53.08 | 2 | 226.1 | 2.4 | 57.4 | 4.3 |
| 1 1 −8 | 1.7174 | 53.30 | 2 | 146.5 | 1.0 | 44.9 | 2.6 |
| 1 0 7 | 1.7133 | 53.44 | 2 | 177.8 | 1.5 | 54.8 | 3.9 |
| 0 4 1 | 1.7069 | 53.65 | 2 | 154.4 | 1.1 | 49.2 | 3.1 |
| −2 3 5 | 1.7021 | 53.82 | 2 | 145.1 | 1.0 | 56.1 | 4.0 |
| −2 4 2 | 1.6916 | 54.18 | 2 | 114.6 | 0.6 | 47.7 | 2.9 |
| −3 2 4 | 1.6854 | 54.39 | 2 | 188.0 | 1.6 | 63.0 | 5.0 |
| 1 2 5 | 1.6756 | 54.74 | 2 | 160.5 | 1.1 | 60.8 | 4.6 |
| 3 −1 2 | 1.6655 | 55.10 | 2 | 121.4 | 0.6 | 45.8 | 2.6 |
| 0 2 −8 | 1.6601 | 55.29 | 2 | 89.4 | 0.3 | 48.8 | 2.9 |
| 1 3 −6 | 1.6483 | 55.72 | 2 | 214.9 | 1.9 | 75.4 | 6.9 |
| 3 −3 1 | 1.6451 | 55.84 | 2 | 171.4 | 1.2 | 52.1 | 3.3 |
| 0 4 2 | 1.6368 | 56.15 | 2 | 212.6 | 1.9 | 64.7 | 5.0 |
| −2 4 3 | 1.6270 | 56.52 | 2 | 191.5 | 1.5 | 58.4 | 4.0 |
| −3 3 3 | 1.6209 | 56.75 | 2 | 189.5 | 1.4 | 54.8 | 3.5 |
| 2 0 −8 | 1.5922 | 57.87 | 2 | 55.1 | 0.1 | 49.1 | 2.8 |
| 2 −4 4 | 1.5779 | 58.44 | 2 | 122.2 | 0.6 | 55.6 | 3.5 |
| 1 1 7 | 1.5716 | 58.70 | 2 | 131.9 | 0.6 | 64.3 | 4.6 |
| 1 1 −9 | 1.5443 | 59.84 | 2 | 137.8 | 0.7 | 85.6 | 8.0 |
| 0 0 9 | 1.5278 | 60.56 | 2 | 167.6 | 1.0 | 59.6 | 3.8 |
| 1 3 4 | 1.5252 | 60.67 | 2 | 182.8 | 1.2 | 53.2 | 3.0 |
| 2 3 −4 | 1.5001 | 61.80 | 2 | 106.9 | 0.4 | 51.0 | 2.7 |
| −2 5 1 | 1.4449 | 64.43 | 2 | 144.6 | 0.6 | 71.3 | 5.0 |
| 2 −4 6 | 1.4091 | 66.28 | 2 | 186.3 | 1.0 | 65.2 | 4.0 |
| 1 1 −10 | 1.4001 | 66.76 | 2 | 126.2 | 0.4 | 76.3 | 5.4 |
| 0 1 −10 | 1.3951 | 67.03 | 2 | 192.5 | 1.0 | 58.1 | 3.1 |
| −4 2 2 | 1.3731 | 68.25 | 2 | 243.5 | 1.6 | 91.3 | 7.5 |

### Limits

As a test, six supercells were drawn from the harmonic phonons' own distribution of displacements, with zero-point motion. This is the rms force that the harmonic constants miss in them, as a share of the whole, at the first of 100, 300 and 600 K where it passes 40%. A large share need not shift an element's mean frequency much.

| T (K) | All atoms of F3 | F | V | Dy | Pb |
| --- | --- | --- | --- | --- | --- |
| 600 | 44% | 47% | 38% | 43% | 43% |

Texture, absorption, anomalous scattering and diffuse scattering are left out. Each ordering is periodic, so lines that come only from its order would be weaker, broader or absent in a disordered sample. Neutrons are strongly absorbed by natural Dy, and that absorption is left out. With the force constants interpolated between the supercell's own wave vectors, F3 has imaginary modes down to 0.12i THz, which are left out of any sum that meets them. At q = (−1/14, 1/14, 1/7) in the conventional cell's reciprocal axes, interpolation gives 0.12i THz, and a supercell that holds that wave vector gives 0.26 THz. So that mode is an artefact of the interpolation. In F3 44% of the rms force at 600 K isn't harmonic, so its values at that temperature and above are rough. No separate long-range electric term is added to the phonons, so the splitting of longitudinal from transverse optical modes is missing at Γ and rough near it.

## Local structure and the atoms' vibrations of polymorph F3

The phonons here are calculated in the learned interatomic potential that was used for the structure search.

Total scattering and X-ray absorption fine structure see distances between atoms, blurred by vibration. Neighbours tend to move together, so the blur is less than their separate motions would give. For two atoms joined by the unit vector d, the mean square relative displacement is σ² = d·U₁·d + d·U₂·d − 2⟨(d·u₁)(d·u₂)⟩, where U is an atom's own mean square displacement and the last term is summed over all the phonons with their phases.

Polymorph F3's values are those of ordering F3-1 (P1, 40 atoms) alone. It stands for 100% of the weight at 300 K, which is its own and that of any other orderings that weren't calculated and are assigned to it. It is periodic, so disorder among the sites isn't included.

### Polymorph F3

The phonons are the learned potential's, from a supercell of 400 atoms and a mesh of 12×8×4 wave vectors. Distances are those of its static structure, with no thermal expansion.

#### Near contacts

Each row is a set of contacts that symmetry makes equal, in the first shell of its two elements. Two elements are listed if their shortest distance is within 1.25 times the larger of their nearest-neighbour distances. A shell ends at the widest gap in their distances that begins within 1.35 times the shortest. σ² is in Å². The last column is the share of the two atoms' separate motion at 300 K that their moving together removes.

| Pair | Length (Å) | In the primitive cell | σ² at 20 K | σ² at 100 K | σ² at 200 K | σ² at 300 K | σ² at 450 K | σ² at 600 K | Correlation |
| --- | --- | --- | --- | --- | --- | --- | --- | --- | --- |
| V–F | 1.686 | 1 | 0.0015 | 0.0015 | 0.0016 | 0.0016 | 0.0018 | 0.0021 | 95% |
| V–F | 1.700 | 1 | 0.0016 | 0.0016 | 0.0016 | 0.0017 | 0.0019 | 0.0022 | 93% |
| V–F | 1.701 | 1 | 0.0016 | 0.0016 | 0.0016 | 0.0017 | 0.0019 | 0.0022 | 92% |
| V–F | 1.702 | 1 | 0.0016 | 0.0016 | 0.0016 | 0.0017 | 0.0019 | 0.0023 | 93% |
| V–F | 1.702 | 1 | 0.0016 | 0.0016 | 0.0016 | 0.0017 | 0.0020 | 0.0023 | 93% |
| V–F | 1.705 | 1 | 0.0016 | 0.0016 | 0.0016 | 0.0017 | 0.0019 | 0.0023 | 93% |
| V–F | 1.707 | 1 | 0.0016 | 0.0016 | 0.0017 | 0.0017 | 0.0020 | 0.0023 | 94% |
| V–F | 1.730 | 1 | 0.0017 | 0.0017 | 0.0017 | 0.0018 | 0.0021 | 0.0025 | 94% |
| V–F | 1.734 | 1 | 0.0017 | 0.0017 | 0.0017 | 0.0018 | 0.0021 | 0.0025 | 94% |
| V–F | 1.777 | 1 | 0.0020 | 0.0021 | 0.0023 | 0.0027 | 0.0033 | 0.0041 | 87% |
| V–F | 1.820 | 1 | 0.0023 | 0.0023 | 0.0025 | 0.0029 | 0.0037 | 0.0046 | 85% |
| V–F | 1.839 | 1 | 0.0023 | 0.0024 | 0.0026 | 0.0029 | 0.0037 | 0.0046 | 88% |
| V–F | 1.839 | 1 | 0.0022 | 0.0023 | 0.0025 | 0.0028 | 0.0035 | 0.0044 | 85% |
| V–F | 1.854 | 1 | 0.0026 | 0.0028 | 0.0032 | 0.0038 | 0.0051 | 0.0064 | 85% |
| V–F | 1.868 | 1 | 0.0025 | 0.0025 | 0.0028 | 0.0032 | 0.0041 | 0.0051 | 86% |
| V–F | 1.928 | 1 | 0.0029 | 0.0030 | 0.0034 | 0.0042 | 0.0056 | 0.0071 | 83% |
| V–F | 1.941 | 1 | 0.0029 | 0.0030 | 0.0034 | 0.0041 | 0.0055 | 0.0070 | 85% |
| V–F | 1.995 | 1 | 0.0032 | 0.0034 | 0.0041 | 0.0052 | 0.0071 | 0.0091 | 82% |
| Dy–F | 2.155 | 1 | 0.0025 | 0.0026 | 0.0030 | 0.0037 | 0.0050 | 0.0064 | 81% |
| Dy–F | 2.165 | 1 | 0.0024 | 0.0026 | 0.0030 | 0.0037 | 0.0050 | 0.0064 | 81% |
| Dy–F | 2.181 | 1 | 0.0025 | 0.0026 | 0.0032 | 0.0040 | 0.0054 | 0.0069 | 81% |
| Dy–F | 2.206 | 1 | 0.0027 | 0.0028 | 0.0034 | 0.0043 | 0.0058 | 0.0074 | 75% |
| Dy–F | 2.217 | 1 | 0.0026 | 0.0029 | 0.0037 | 0.0047 | 0.0064 | 0.0083 | 80% |
| Dy–F | 2.218 | 1 | 0.0027 | 0.0030 | 0.0038 | 0.0049 | 0.0067 | 0.0087 | 75% |
| Dy–F | 2.231 | 1 | 0.0029 | 0.0031 | 0.0040 | 0.0052 | 0.0072 | 0.0093 | 75% |
| Dy–F | 2.236 | 1 | 0.0028 | 0.0030 | 0.0037 | 0.0048 | 0.0066 | 0.0085 | 74% |
| Dy–F | 2.244 | 1 | 0.0028 | 0.0031 | 0.0040 | 0.0052 | 0.0073 | 0.0094 | 76% |
| Dy–F | 2.245 | 1 | 0.0027 | 0.0030 | 0.0039 | 0.0050 | 0.0069 | 0.0089 | 77% |
| Dy–F | 2.245 | 1 | 0.0028 | 0.0030 | 0.0037 | 0.0047 | 0.0064 | 0.0083 | 75% |
| Dy–F | 2.248 | 1 | 0.0029 | 0.0033 | 0.0043 | 0.0057 | 0.0079 | 0.0102 | 73% |
| Dy–F | 2.262 | 1 | 0.0030 | 0.0033 | 0.0044 | 0.0057 | 0.0080 | 0.0103 | 70% |
| Dy–F | 2.269 | 1 | 0.0028 | 0.0031 | 0.0040 | 0.0053 | 0.0073 | 0.0094 | 76% |
| Dy–F | 2.270 | 1 | 0.0030 | 0.0033 | 0.0042 | 0.0054 | 0.0075 | 0.0097 | 72% |
| Dy–F | 2.272 | 1 | 0.0027 | 0.0031 | 0.0042 | 0.0055 | 0.0077 | 0.0099 | 70% |
| Dy–F | 2.275 | 1 | 0.0030 | 0.0032 | 0.0041 | 0.0054 | 0.0075 | 0.0097 | 71% |
| Dy–F | 2.302 | 1 | 0.0031 | 0.0035 | 0.0047 | 0.0062 | 0.0087 | 0.0113 | 67% |
| Dy–F | 2.346 | 1 | 0.0037 | 0.0044 | 0.0063 | 0.0086 | 0.0122 | 0.0160 | 58% |
| Dy–F | 2.356 | 1 | 0.0034 | 0.0042 | 0.0061 | 0.0084 | 0.0120 | 0.0157 | 65% |
| Dy–F | 2.379 | 1 | 0.0037 | 0.0050 | 0.0077 | 0.0108 | 0.0155 | 0.0204 | 45% |
| Dy–F | 2.470 | 1 | 0.0052 | 0.0087 | 0.0148 | 0.0213 | 0.0313 | 0.0414 | 26% |
| Dy–F | 2.496 | 1 | 0.0050 | 0.0079 | 0.0133 | 0.0192 | 0.0281 | 0.0372 | 25% |
| Dy–F | 2.556 | 1 | 0.0051 | 0.0077 | 0.0126 | 0.0181 | 0.0265 | 0.0350 | 17% |
| Pb–F | 1.954 | 1 | 0.0016 | 0.0016 | 0.0016 | 0.0018 | 0.0022 | 0.0026 | 92% |
| Pb–F | 2.040 | 1 | 0.0020 | 0.0020 | 0.0022 | 0.0026 | 0.0034 | 0.0042 | 88% |
| Pb–F | 2.058 | 1 | 0.0021 | 0.0022 | 0.0024 | 0.0028 | 0.0037 | 0.0046 | 84% |
| Pb–F | 2.059 | 1 | 0.0020 | 0.0021 | 0.0023 | 0.0027 | 0.0035 | 0.0044 | 85% |
| Pb–F | 2.072 | 1 | 0.0021 | 0.0022 | 0.0025 | 0.0030 | 0.0039 | 0.0049 | 86% |
| Pb–F | 2.072 | 1 | 0.0022 | 0.0023 | 0.0025 | 0.0030 | 0.0040 | 0.0050 | 83% |
| Pb–F | 2.073 | 1 | 0.0021 | 0.0021 | 0.0024 | 0.0029 | 0.0037 | 0.0047 | 89% |
| Pb–F | 2.076 | 1 | 0.0022 | 0.0022 | 0.0024 | 0.0029 | 0.0037 | 0.0047 | 84% |
| Pb–F | 2.086 | 1 | 0.0022 | 0.0023 | 0.0026 | 0.0031 | 0.0041 | 0.0051 | 81% |
| Pb–F | 2.094 | 1 | 0.0024 | 0.0024 | 0.0029 | 0.0035 | 0.0047 | 0.0059 | 84% |
| Pb–F | 2.109 | 1 | 0.0023 | 0.0025 | 0.0030 | 0.0037 | 0.0049 | 0.0063 | 86% |
| Pb–F | 2.118 | 1 | 0.0025 | 0.0027 | 0.0032 | 0.0040 | 0.0054 | 0.0070 | 79% |
| Pb–F | 2.207 | 1 | 0.0033 | 0.0039 | 0.0054 | 0.0073 | 0.0103 | 0.0135 | 58% |

Where a shell is narrow, a measurement sees its thermal σ² and the static variance of its lengths added together. By kind, and split at any gap of over 0.2 Å, these are:

| Pair | Contacts in the primitive cell | Mean length (Å) | Static variance (Å²) | Thermal σ² at 20 K (Å²) | At 300 K | Range of lengths (Å) | Range of σ² at 300 K |
| --- | --- | --- | --- | --- | --- | --- | --- |
| V–F | 18 | 1.790 | 0.0091 | 0.0021 | 0.0026 | 1.686 to 1.995 | 0.0016 to 0.0052 |
| Dy–F | 24 | 2.285 | 0.0100 | 0.0032 | 0.0073 | 2.155 to 2.556 | 0.0037 to 0.0213 |
| Pb–F | 13 | 2.078 | 0.0029 | 0.0022 | 0.0033 | 1.954 to 2.207 | 0.0018 to 0.0073 |

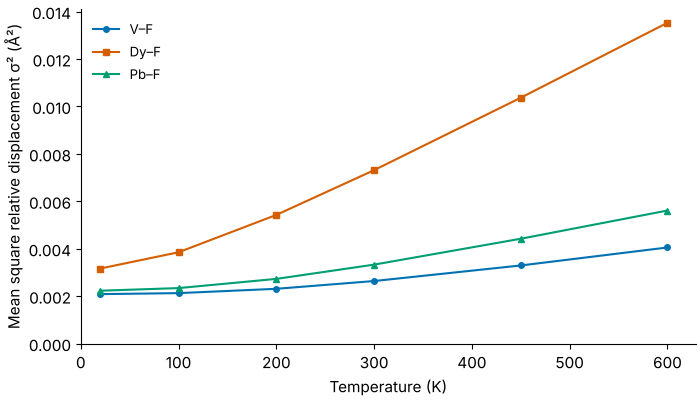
The mean σ² of each kind of near contact in F3. A stiff bond has a small value that rises slowly.

#### Pair distribution

Every pair within 13.5 Å adds a Gaussian of variance σ² at its distance. With ρᵢⱼ(r) the pairs of two elements per Å and per atom, each counted from both of its atoms, ρ the atoms per Å³ and w an element's weight, G(r) = Σ wᵢ·wⱼ·ρᵢⱼ(r)/(⟨w⟩²·r) − 4πr·ρ. Here ρ = 1/13.374. For X-rays w is taken as the atomic number, and for neutrons it is the natural element's scattering length in pymatgen's table. That length is negative for V, whose pairs with the other elements give negative peaks. At 300 K, in 1/Å²:

| r (Å) | X-rays | neutrons |
| --- | --- | --- |
| 1.20 | −1.13 | −1.13 |
| 1.30 | −1.22 | −1.22 |
| 1.40 | −1.32 | −1.32 |
| 1.50 | −1.41 | −1.41 |
| 1.60 | −1.43 | −1.51 |
| 1.70 | 0.01 | −1.74 |
| 1.80 | −0.91 | −1.76 |
| 1.90 | −0.91 | −1.66 |
| 2.00 | 0.53 | −0.56 |
| 2.10 | 2.83 | 1.61 |
| 2.20 | 2.26 | 3.20 |
| 2.30 | 1.17 | 2.43 |
| 2.40 | −0.58 | 1.03 |
| 2.50 | −0.78 | 1.85 |
| 2.60 | −0.99 | 1.78 |
| 2.70 | −1.38 | 0.93 |
| 2.80 | −1.66 | 0.23 |
| 2.90 | −1.84 | −0.29 |
| 3.00 | −2.02 | −0.72 |
| 3.10 | −2.23 | −1.15 |
| 3.20 | −2.41 | −1.57 |
| 3.30 | −2.47 | −1.92 |
| 3.40 | −2.36 | −2.01 |
| 3.50 | −2.12 | −1.79 |
| 3.60 | −1.27 | −1.40 |
| 3.70 | 0.42 | −0.79 |
| 3.80 | 1.35 | −0.16 |
| 3.90 | 3.43 | 0.75 |
| 4.00 | 5.40 | 1.26 |
| 4.10 | 5.94 | 1.62 |
| 4.20 | 4.62 | 1.66 |
| 4.30 | 1.32 | 0.92 |
| 4.40 | 0.29 | 0.62 |
| 4.50 | 0.09 | 0.55 |
| 4.60 | 0.35 | 0.77 |
| 4.70 | 0.41 | 0.89 |
| 4.80 | 0.08 | 0.80 |
| 4.90 | −0.45 | 0.53 |
| 5.00 | −0.75 | 0.28 |
| 5.10 | −0.77 | 0.09 |
| 5.20 | −0.41 | −0.07 |
| 5.30 | 0.48 | −0.10 |
| 5.40 | 1.52 | 0.03 |
| 5.50 | 1.88 | 0.18 |
| 5.60 | 1.27 | 0.25 |
| 5.70 | 0.48 | 0.15 |
| 5.80 | 0.04 | −0.15 |
| 5.90 | −0.23 | −0.43 |
| 6.00 | −1.00 | −0.82 |
| 6.10 | −1.72 | −1.07 |
| 6.20 | −1.47 | −0.72 |
| 6.30 | −0.88 | −0.30 |
| 6.40 | −0.97 | −0.25 |
| 6.50 | −1.14 | −0.26 |
| 6.60 | −0.82 | −0.13 |
| 6.70 | −0.58 | −0.03 |
| 6.80 | −0.87 | −0.09 |
| 6.90 | −1.27 | −0.16 |
| 7.00 | −1.32 | −0.15 |
| 7.10 | −1.36 | −0.16 |
| 7.20 | −1.33 | −0.09 |
| 7.30 | −0.50 | 0.33 |
| 7.40 | 0.56 | 0.78 |
| 7.50 | 0.57 | 0.71 |
| 7.60 | 0.52 | 0.42 |
| 7.70 | 2.38 | 0.64 |
| 7.80 | 3.67 | 0.63 |
| 7.90 | 2.72 | 0.03 |
| 8.00 | 1.35 | −0.36 |

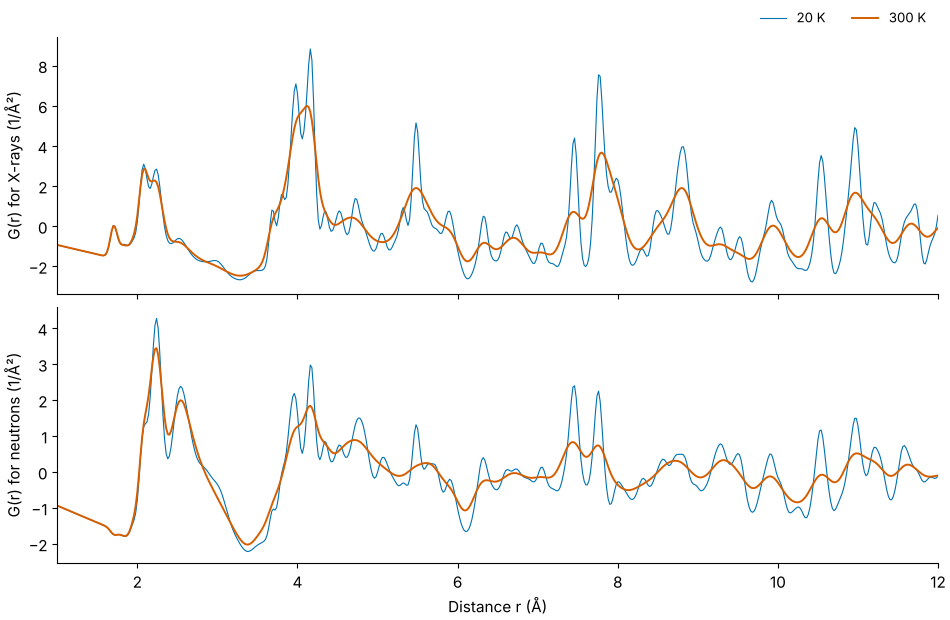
The reduced pair distribution function of F3 at 20 and 300 K, weighted for X-rays and for neutrons. The peaks' widths come from harmonic vibration alone, with no instrument's blur.

#### Kinetic energies and isotopes

An atom's kinetic energy K is half of its share of every mode's energy, and its mean force constant is its mass times its mean square angular frequency. K exceeds the classical 3kT/2 by an amount that, when hot, goes as the force constant over the mass, so among one element's sites the stiffest draws the heavy isotopes most. Modes too soft to count elsewhere are given their classical energy here. For a nominal isotope one unit heavier than the element's mean mass m, whether or not it has one, ln β = (K/kT − 3/2)/(m + 1), to first order in the mass. For the first site below at 300 K that is (47.231/25.852 − 1.5)/(19.00 + 1) = 16.35×10⁻³. Between two phases at equilibrium the difference of their 1000 ln β is the vibrational part of the fractionation, per thousand. In the heaviest elements the nucleus's size matters more.

| Element | Atoms | Nearest neighbour (Å) | K at 20 K (meV) | K at 300 K | K at 600 K | Force constant (N/m) | 1000 ln β at 300 K | At 600 K |
| --- | --- | --- | --- | --- | --- | --- | --- | --- |
| F | 1 | 1.839 | 28.953 | 47.231 | 82.029 | 138 | 16.35 | 4.33 |
| F | 1 | 1.820 | 29.068 | 47.550 | 82.221 | 144 | 16.97 | 4.51 |
| F | 1 | 1.707 | 30.326 | 49.932 | 83.772 | 196 | 21.57 | 6.01 |
| F | 1 | 2.155 | 27.094 | 46.099 | 81.401 | 118 | 14.16 | 3.72 |
| F | 1 | 2.086 | 26.957 | 46.038 | 81.369 | 117 | 14.04 | 3.69 |
| F | 1 | 1.995 | 28.833 | 46.980 | 81.869 | 132 | 15.86 | 4.17 |
| F | 1 | 1.777 | 29.982 | 48.317 | 82.689 | 159 | 18.45 | 4.96 |
| F | 1 | 2.072 | 27.451 | 46.510 | 81.645 | 126 | 14.96 | 3.95 |
| F | 1 | 2.058 | 29.829 | 47.323 | 82.056 | 138 | 16.53 | 4.35 |
| F | 1 | 2.073 | 28.292 | 46.825 | 81.806 | 131 | 15.57 | 4.11 |
| F | 1 | 1.702 | 31.185 | 50.279 | 83.967 | 202 | 22.24 | 6.20 |
| F | 1 | 1.854 | 26.723 | 46.014 | 81.354 | 116 | 14.00 | 3.67 |
| F | 1 | 1.868 | 28.544 | 46.975 | 81.883 | 133 | 15.86 | 4.18 |
| F | 1 | 2.207 | 26.861 | 45.479 | 81.032 | 106 | 12.96 | 3.36 |
| F | 1 | 1.941 | 27.139 | 46.142 | 81.413 | 118 | 14.24 | 3.73 |
| F | 1 | 1.686 | 31.466 | 50.567 | 84.181 | 209 | 22.80 | 6.41 |
| F | 1 | 2.181 | 25.544 | 45.516 | 81.088 | 108 | 13.03 | 3.42 |
| F | 1 | 1.702 | 32.615 | 50.657 | 84.148 | 207 | 22.98 | 6.38 |
| F | 1 | 2.040 | 27.373 | 46.659 | 81.740 | 129 | 15.24 | 4.05 |
| F | 1 | 1.700 | 31.288 | 50.265 | 83.961 | 202 | 22.22 | 6.19 |
| F | 1 | 1.954 | 26.413 | 47.408 | 82.244 | 146 | 16.69 | 4.53 |
| F | 1 | 2.072 | 29.578 | 47.149 | 81.952 | 135 | 16.19 | 4.25 |
| F | 1 | 2.059 | 29.922 | 47.482 | 82.156 | 141 | 16.83 | 4.45 |
| F | 1 | 1.730 | 30.652 | 49.593 | 83.521 | 187 | 20.92 | 5.77 |
| F | 1 | 1.839 | 29.102 | 47.651 | 82.288 | 146 | 17.16 | 4.58 |
| F | 1 | 1.705 | 30.994 | 50.131 | 83.880 | 199 | 21.96 | 6.12 |
| F | 1 | 2.076 | 28.500 | 46.642 | 81.685 | 127 | 15.21 | 3.99 |
| F | 1 | 1.928 | 27.546 | 46.253 | 81.473 | 120 | 14.46 | 3.79 |
| F | 1 | 1.734 | 29.944 | 49.411 | 83.422 | 184 | 20.57 | 5.67 |
| F | 1 | 2.118 | 29.653 | 47.184 | 81.959 | 135 | 16.26 | 4.26 |
| F | 1 | 1.701 | 30.828 | 50.144 | 83.899 | 200 | 21.98 | 6.13 |
| F | 1 | 2.094 | 28.698 | 46.681 | 81.694 | 127 | 15.29 | 4.00 |
| V | 1 | 1.686 | 37.686 | 54.105 | 86.169 | 729 | 11.41 | 3.21 |
| V | 1 | 1.700 | 37.725 | 53.618 | 85.799 | 694 | 11.05 | 3.07 |
| V | 1 | 1.702 | 37.302 | 53.997 | 86.109 | 724 | 11.33 | 3.18 |
| Dy | 1 | 2.155 | 12.327 | 40.551 | 78.463 | 236 | 0.42 | 0.11 |
| Dy | 1 | 2.181 | 13.835 | 40.940 | 78.662 | 287 | 0.51 | 0.13 |
| Dy | 1 | 2.165 | 13.670 | 40.856 | 78.617 | 275 | 0.49 | 0.13 |
| Pb | 1 | 2.058 | 14.412 | 41.525 | 78.983 | 475 | 0.51 | 0.13 |
| Pb | 1 | 1.954 | 13.795 | 41.661 | 79.078 | 510 | 0.54 | 0.14 |

### Limits

As a test, six supercells were drawn from the harmonic phonons' own distribution of displacements, with zero-point motion. This is the rms force that the harmonic constants miss in them, as a share of the whole, at the first of 100, 300 and 600 K where it passes 40%. A large share need not shift an element's mean frequency much.

| T (K) | All atoms of F3 | F | V | Dy | Pb |
| --- | --- | --- | --- | --- | --- |
| 600 | 44% | 47% | 38% | 43% | 43% |

The motion is harmonic, so the peaks are symmetric. These values have no error bar of their own. With the force constants interpolated between the supercell's own wave vectors, F3 has imaginary modes down to 0.12i THz, which are left out of any sum that meets them. At q = (−1/14, 1/14, 1/7) in the conventional cell's reciprocal axes, interpolation gives 0.12i THz, and a supercell that holds that wave vector gives 0.26 THz. So that mode is an artefact of the interpolation. In F3 44% of the rms force at 600 K isn't harmonic, so its values at that temperature and above are rough. No separate long-range electric term is added to the phonons, so the splitting of longitudinal from transverse optical modes is missing at Γ and rough near it. Neutrons are strongly absorbed by natural Dy, and that absorption is left out.

## Optical properties of Dy3V3Pb2F32 in polymorph F3

Values are for ordering F3-1 (P1) alone. It stands for 100% of this polymorph's weight at 300 K, which includes any orderings that have no DFT of their own.

#### Set-up

The cell has 40 atoms, and these vectors in Å, which fix the axes x, y and z and all fractional coordinates: a₁ = (5.4574, 0.0011, -0.0008); a₂ = (-2.3160, 7.0511, -0.0009); a₃ = (-2.3881, -2.3794, 13.6149). The 4f electrons of Dy are kept in the core, so their levels, moments and transitions are left out. The ground state is that of r²SCAN+rVV10 in VASP, at 600 eV on a 4×3×2 mesh, with 322 valence electrons.

```
       N       E                     dE             d eps       ncg     rms          rms(c)
DAV:   1    -0.471512148831E+03   -0.47151E+03   -0.65554E+00  9290   0.229E+01    0.521E+00
DAV:   2    -0.471466419725E+03    0.45729E-01   -0.13502E+00 10230   0.175E+01    0.392E+00
DAV:   3    -0.471318214691E+03    0.14821E+00   -0.28895E-01 10520   0.970E+00    0.189E+00
DAV:   4    -0.471297035778E+03    0.21179E-01   -0.64650E-02 10910   0.267E+00    0.860E-01
DAV:   5    -0.471297828409E+03   -0.79263E-03   -0.12763E-02 10470   0.952E-01    0.283E-01
DAV:   6    -0.471297748639E+03    0.79769E-04   -0.18447E-03 10440   0.574E-01    0.118E-01
DAV:   7    -0.471297655685E+03    0.92954E-04   -0.60097E-04 10210   0.321E-01    0.721E-02
DAV:   8    -0.471297607031E+03    0.48654E-04   -0.76005E-05  7270   0.143E-01    0.323E-02
DAV:   9    -0.471297593605E+03    0.13426E-04   -0.30260E-05  5390   0.746E-02    0.935E-03
DAV:  10    -0.471297587868E+03    0.57367E-05   -0.20215E-05  4140   0.473E-02
   1 F= -.47129759E+03 E0= -.47129759E+03  d E =-.332251E-22
```

Its density was then held while many empty bands were found on other meshes. ε₂ is the sum of the squared dipoles of all the vertical transitions at each energy, integrated by tetrahedra, and ε₁ follows from it by the Kramers–Kronig relation. This treats electrons and holes as independent, so it has no excitons, no local fields and no transitions that need a phonon. These are the optical run's main settings.

```
ENCUT = 600
NBANDS = 317
ISMEAR = -5
SIGMA = 0.03
METAGGA = R2SCAN
LUSE_VDW = True
BPARAM = 11.95
CPARAM = 0.0093
ICHARG = 11
LOPTICS = True
OMEGAMAX = 120
NEDOS = 12001
CSHIFT = 1e-06
```

#### Convergence

On the 4×2×1 mesh VASP's real part begins with the static tensor:

```
  frequency dependent      REAL DIELECTRIC FUNCTION (independent particle, no local field effects) density-density
     E(ev)        X           Y           Z          XY          YZ          ZX
    0.000000    2.974136    3.032818    2.944875    0.006177    0.023789   -0.028947
```

On the 5×3×2 mesh VASP's real part begins with the static tensor:

```
  frequency dependent      REAL DIELECTRIC FUNCTION (independent particle, no local field effects) density-density
     E(ev)        X           Y           Z          XY          YZ          ZX
    0.000000    2.994708    3.059662    2.970925    0.005395    0.022062   -0.027922
```

| Mesh | Distinct points | Bands | Complete to (eV) | Least direct gap (eV) | ε₁(0) along x | Along y | Along z | Mean |
| --- | --- | --- | --- | --- | --- | --- | --- | --- |
| 4×2×1 | 6 | 320 | 29.2 | 3.086 | 2.974 | 3.033 | 2.945 | 2.984 |
| 5×3×2 | 16 | 330 | 29.86 | 3.087 | 2.995 | 3.060 | 2.971 | 3.008 |

A run is complete up to its top band's lowest level, measured from the valence top. VASP rounds the number of bands up to suit its processors, so two meshes can have unlike numbers. The finer mesh is the one used from here on. As a check, the static limit was also summed directly from the dipoles at the mesh's points, as ε = 1 + (8π e²/V) Σ w r²/ΔE, where r² is the squared dipole as a mean over x, y and z, with e² = 14.400 eV Å, V = 523.92 Å³ and w each point's weight with its spins. That gives 2.985, against 3.008 from VASP. Up to 27 eV, where both runs are complete, this sum is 2.847 on the coarser mesh and 2.846 on the finer. The table shows how this sum and the oscillator strengths build up with the transitions' energy.

| Up to (eV) | ε₁(0) so far | Electrons' worth of strength |
| --- | --- | --- |
| 4 | 1.132 | 0.67 |
| 5 | 1.570 | 4.11 |
| 6 | 1.714 | 5.73 |
| 7 | 1.818 | 7.44 |
| 8 | 2.009 | 11.47 |
| 9 | 2.145 | 15.26 |
| 10 | 2.197 | 16.99 |
| 11 | 2.262 | 19.73 |
| 12 | 2.354 | 24.38 |
| 14 | 2.490 | 32.91 |
| 16 | 2.555 | 38.47 |
| 18 | 2.611 | 44.59 |
| 20 | 2.669 | 52.58 |
| 22 | 2.727 | 62.26 |
| 24 | 2.778 | 72.54 |
| 26 | 2.827 | 84.28 |
| 28 | 2.866 | 94.87 |
| 30 | 2.915 | 110.53 |
| all | 2.985 | 147.49 |

A complete set of bands would give about the cell's 322 electrons, so 175 are missing, all in transitions above 29.86 eV. One electron's strength at the energy ΔE adds (4π e² ħ²/mV)/ΔE² = 2.63 eV²/ΔE² to the static permittivity. So the permittivity here is too low, by at most 175 × 2.63/29.86² = 0.52, and by less as far as those transitions lie higher.

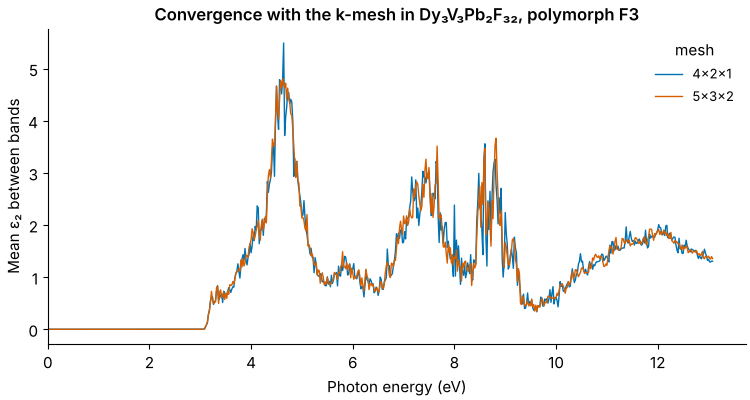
The mean ε₂ of transitions between bands on each k-mesh, as calculated, with no shift and no further smoothing.

#### The gap

The band edges were sought on the finer mesh and in a further run at the held density, at Γ and at the band edges' own points. These are VASP's levels in eV round the gap, where the edges and the least direct gap lie.

```
 k-point     2 :       0.2000    0.5000    0.0000
  band No.  band energies     occupation
    160      -2.0786      2.00000
    161      -2.0373      2.00000
    162       1.0623      0.00000
    163       1.1159      0.00000
 k-point     3 :       0.0000    0.5000    0.5000
  band No.  band energies     occupation
    160      -2.0674      2.00000
    161      -2.0434      2.00000
    162       1.0446      0.00000
    163       1.0989      0.00000
 k-point     1 :       0.0000    0.3333    0.5000
  band No.  band energies     occupation
    160      -2.0689      2.00000
    161      -2.0397      2.00000
    162       1.0474      0.00000
    163       1.1015      0.00000
```

So r²SCAN+rVV10 has the valence top at (0.2, 0.5, 0) and the conduction bottom at (0, 0.5, 0.5), and its gap is 1.0446 − (-2.0373) = 3.082 eV. The least direct gap is 3.087 eV, at (0, 0.333, 0.5).

A semilocal functional tends to make gaps too narrow, so the levels were calculated again in the hybrid HSE06. A gap needs fewer k-points than a spectrum does. It was run at 500 eV on a 3×2×1 mesh, with the band edges' own points added at no weight where the mesh lacks them. r²SCAN was run first with the same settings and no rVV10, to give the starting orbitals and a gap to compare with.

```
 k-point     5 :       0.2000    0.5000    0.0000
  band No.  band energies     occupation
    160      -2.0703      2.00000
    161      -2.0279      2.00000
    162       1.0655      0.00000
    163       1.1188      0.00000
 k-point     6 :       0.0000    0.5000    0.5000
  band No.  band energies     occupation
    160      -2.0592      2.00000
    161      -2.0338      2.00000
    162       1.0481      0.00000
    163       1.1022      0.00000
 k-point     3 :       0.0000    0.5000    0.0000
  band No.  band energies     occupation
    160      -2.0611      2.00000
    161      -2.0310      2.00000
    162       1.0490      0.00000
    163       1.1049      0.00000
```

Its gap is 1.0481 − (-2.0279) = 3.076 eV, and its least direct gap among these few points 3.080 eV. The hybrid then took these settings and cycles.

```
ENCUT = 500
NBANDS = 180
GGA = PE
LHFCALC = True
HFSCREEN = 0.20787
PRECFOCK = Fast
```

```
       N       E                     dE             d eps       ncg     rms          rms(c)
DAV:   1    -0.287032512237E+03   -0.28703E+03   -0.73058E+00  3850   0.366E+01    0.466E+00
DAV:   2    -0.286721806905E+03    0.31071E+00   -0.10143E+00  3960   0.105E+01    0.251E+00
DAV:   3    -0.286747582468E+03   -0.25776E-01   -0.20953E-01  4100   0.561E+00    0.247E+00
DAV:   4    -0.286718185304E+03    0.29397E-01   -0.46099E-02  3830   0.285E+00    0.169E+00
DAV:   5    -0.286713635815E+03    0.45495E-02   -0.32784E-02  3990   0.179E+00    0.110E+00
DAV:   6    -0.286711318929E+03    0.23169E-02   -0.41862E-03  1990   0.866E-01    0.807E-01
DAV:   7    -0.286710103301E+03    0.12156E-02   -0.19807E-03  1520   0.568E-01    0.613E-01
DAV:   8    -0.286709729292E+03    0.37401E-03   -0.15898E-03  1340   0.420E-01
   1 F= -.28670973E+03 E0= -.28670973E+03  d E =-.682242E-60
```

These are its levels at every point that was run.

```
 k-point     1 :       0.0000    0.0000    0.0000
  band No.  band energies     occupation
    160      -3.1448      2.00000
    161      -3.1149      2.00000
    162       1.4497      0.00000
    163       1.4989      0.00000
 k-point     2 :       0.3333    0.0000    0.0000
  band No.  band energies     occupation
    160      -3.1618      2.00000
    161      -3.1126      2.00000
    162       1.4687      0.00000
    163       1.5162      0.00000
 k-point     3 :       0.0000    0.5000    0.0000
  band No.  band energies     occupation
    160      -3.1531      2.00000
    161      -3.1052      2.00000
    162       1.4375      0.00000
    163       1.4893      0.00000
 k-point     4 :       0.3333    0.5000    0.0000
  band No.  band energies     occupation
    160      -3.1798      2.00000
    161      -3.1048      2.00000
    162       1.4687      0.00000
    163       1.5340      0.00000
 k-point     5 :       0.2000    0.5000    0.0000
  band No.  band energies     occupation
    160      -3.1653      2.00000
    161      -3.0987      2.00000
    162       1.4547      0.00000
    163       1.5060      0.00000
 k-point     6 :       0.0000    0.5000    0.5000
  band No.  band energies     occupation
    160      -3.1525      2.00000
    161      -3.1066      2.00000
    162       1.4366      0.00000
    163       1.4880      0.00000
```

The valence top lies at (0.2, 0.5, 0) and the conduction bottom at (0, 0.5, 0.5), so the gap is 1.4366 − (-3.0987) = 4.535 eV. Among these points the least direct gap is 4.543 eV, at (0, 0.5, 0). At the same settings the hybrid thus changes the gap by +1.459 eV. Those settings, with no rVV10, a lower cutoff and fewer points, take the gap from r²SCAN+rVV10's 3.082 to 3.076 eV, which no error bar here covers. Against the gap of the spectrum's own bands, HSE06's lies 4.5353 − 3.0819 = 1.4534 eV higher. Moving all their empty levels up by that puts their least direct gap at 3.087 + 1.453 = 4.54 eV.

For an error bar both were run again on a 2×2×1 mesh. First r²SCAN, then HSE06:

```
 k-point     5 :       0.2000    0.5000    0.0000
  band No.  band energies     occupation
    160      -2.0700      2.00000
    161      -2.0277      2.00000
    162       1.0652      0.00000
    163       1.1186      0.00000
 k-point     6 :       0.0000    0.5000    0.5000
  band No.  band energies     occupation
    160      -2.0591      2.00000
    161      -2.0336      2.00000
    162       1.0479      0.00000
    163       1.1019      0.00000
```

```
 k-point     5 :       0.2000    0.5000    0.0000
  band No.  band energies     occupation
    160      -3.1644      2.00000
    161      -3.0979      2.00000
    162       1.4549      0.00000
    163       1.5062      0.00000
 k-point     6 :       0.0000    0.5000    0.5000
  band No.  band energies     occupation
    160      -3.1541      2.00000
    161      -3.1078      2.00000
    162       1.4378      0.00000
    163       1.4887      0.00000
```

Here the gaps are 1.0479 − (-2.0277) = 3.076 eV and 1.4378 − (-3.0979) = 4.536 eV, so the hybrid's change is +1.460 eV. HSE06's gaps on the two meshes differ by |4.5353 − 4.5357| = 0.0004 eV.

Spin–orbit coupling was left out, since no p, d or f shell of arsenic or a heavier element makes up 5% of either band edge.

#### Which transitions are allowed

A transition's oscillator strength along an axis is f = ΔE |r|² / (ħ²/2m), with r the dipole between its two states, read from VASP's file WAVEDER. It is added up over degenerate levels, for one spin. ħ²/2m is 3.810 eV Å². Here and below, physical constants are CODATA's. V1 is the highest filled band and C1 the lowest empty one. Here a transition counts as allowed if f reaches 0.05 along some axis, as forbidden if it stays under 0.001, and as weak in between. These are the lowest at the points of the further run, among those from at most the 11 highest filled bands to at most the 7 lowest empty ones, with r²SCAN+rVV10's own energies.

At (0, 0.333, 0.5):

| ΔE (eV) | From | To | r² along x, y, z (Å²) | f along x | f along y | f along z | Kind |
| --- | --- | --- | --- | --- | --- | --- | --- |
| 3.087 | V1 (F p 98%) | C1 (V d 80% and F p 19%) | 0.0015, 0.0001, 0.0014 | 0.0012 | 0.0001 | 0.0011 | weak |
| 3.116 | V2 (F p 98%) | C1 (V d 80% and F p 19%) | 0.0001, 0.0000, 0.0001 | 0.0001 | 0.0000 | 0.0000 | forbidden |
| 3.140 | V3 (F p 98%) | C1 (V d 80% and F p 19%) | 0.0006, 0.0000, 0.0014 | 0.0005 | 0.0000 | 0.0011 | weak |
| 3.141 | V1 (F p 98%) | C2 (V d 79% and F p 20%) | 0.0043, 0.0088, 0.0030 | 0.0035 | 0.0073 | 0.0024 | weak |
| 3.155 | V1 (F p 98%) | C3 (V d 79% and F p 20%) | 0.0006, 0.0019, 0.0006 | 0.0005 | 0.0016 | 0.0005 | weak |
| 3.160 | V4 (F p 98%) | C1 (V d 80% and F p 19%) | 0.0004, 0.0005, 0.0008 | 0.0003 | 0.0004 | 0.0006 | forbidden |
| 3.170 | V2 (F p 98%) | C2 (V d 79% and F p 20%) | 0.0059, 0.0026, 0.0050 | 0.0049 | 0.0021 | 0.0042 | weak |
| 3.184 | V2 (F p 98%) | C3 (V d 79% and F p 20%) | 0.0038, 0.0044, 0.0014 | 0.0032 | 0.0037 | 0.0011 | weak |
| 3.193 | V1 (F p 98%) | C4 (V d 79% and F p 20%) | 0.0008, 0.0000, 0.0003 | 0.0007 | 0.0000 | 0.0002 | forbidden |
| 3.194 | V3 (F p 98%) | C2 (V d 79% and F p 20%) | 0.0016, 0.0010, 0.0078 | 0.0013 | 0.0008 | 0.0066 | weak |
| 3.208 | V3 (F p 98%) | C3 (V d 79% and F p 20%) | 0.0014, 0.0045, 0.0003 | 0.0012 | 0.0038 | 0.0002 | weak |
| 3.208 | V5 (F p 97%) | C1 (V d 80% and F p 19%) | 0.0001, 0.0008, 0.0024 | 0.0001 | 0.0007 | 0.0021 | weak |

At (0.2, 0.5, 0):

| ΔE (eV) | From | To | r² along x, y, z (Å²) | f along x | f along y | f along z | Kind |
| --- | --- | --- | --- | --- | --- | --- | --- |
| 3.100 | V1 (F p 98%) | C1 (V d 79% and F p 19%) | 0.0035, 0.0017, 0.0001 | 0.0028 | 0.0014 | 0.0001 | weak |
| 3.141 | V2 (F p 98%) | C1 (V d 79% and F p 19%) | 0.0021, 0.0003, 0.0030 | 0.0017 | 0.0003 | 0.0025 | weak |
| 3.153 | V1 (F p 98%) | C2 (V d 79% and F p 20%) | 0.0017, 0.0056, 0.0025 | 0.0014 | 0.0046 | 0.0021 | weak |
| 3.162 | V3 (F p 98%) | C1 (V d 79% and F p 19%) | 0.0004, 0.0003, 0.0029 | 0.0003 | 0.0003 | 0.0024 | weak |
| 3.164 | V1 (F p 98%) | C3 (V d 79% and F p 20%) | 0.0016, 0.0040, 0.0006 | 0.0013 | 0.0034 | 0.0005 | weak |
| 3.181 | V4 (F p 98%) | C1 (V d 79% and F p 19%) | 0.0016, 0.0008, 0.0008 | 0.0013 | 0.0007 | 0.0007 | weak |
| 3.190 | V1 (F p 98%) | C4 (V d 78% and F p 21%) | 0.0002, 0.0008, 0.0000 | 0.0001 | 0.0007 | 0.0000 | forbidden |
| 3.194 | V2 (F p 98%) | C2 (V d 79% and F p 20%) | 0.0070, 0.0019, 0.0051 | 0.0059 | 0.0016 | 0.0043 | weak |
| 3.205 | V2 (F p 98%) | C3 (V d 79% and F p 20%) | 0.0006, 0.0014, 0.0023 | 0.0005 | 0.0012 | 0.0019 | weak |
| 3.215 | V3 (F p 98%) | C2 (V d 79% and F p 20%) | 0.0022, 0.0022, 0.0025 | 0.0019 | 0.0019 | 0.0021 | weak |
| 3.226 | V3 (F p 98%) | C3 (V d 79% and F p 20%) | 0.0042, 0.0031, 0.0012 | 0.0036 | 0.0026 | 0.0010 | weak |
| 3.231 | V2 (F p 98%) | C4 (V d 78% and F p 21%) | 0.0011, 0.0005, 0.0040 | 0.0010 | 0.0004 | 0.0034 | weak |

At (0, 0.5, 0.5):

| ΔE (eV) | From | To | r² along x, y, z (Å²) | f along x | f along y | f along z | Kind |
| --- | --- | --- | --- | --- | --- | --- | --- |
| 3.088 | V1 (F p 98%) | C1 (V d 80% and F p 19%) | 0.0004, 0.0000, 0.0006 | 0.0004 | 0.0000 | 0.0005 | forbidden |
| 3.112 | V2 (F p 98%) | C1 (V d 80% and F p 19%) | 0.0008, 0.0000, 0.0000 | 0.0006 | 0.0000 | 0.0000 | forbidden |
| 3.130 | V3 (F p 98%) | C1 (V d 80% and F p 19%) | 0.0015, 0.0000, 0.0036 | 0.0012 | 0.0000 | 0.0030 | weak |
| 3.142 | V1 (F p 98%) | C2 (V d 79% and F p 19%) | 0.0034, 0.0163, 0.0010 | 0.0028 | 0.0134 | 0.0008 | weak |
| 3.148 | V4 (F p 98%) | C1 (V d 80% and F p 19%) | 0.0000, 0.0003, 0.0000 | 0.0000 | 0.0003 | 0.0000 | forbidden |
| 3.163 | V1 (F p 98%) | C3 (V d 79% and F p 20%) | 0.0009, 0.0043, 0.0004 | 0.0007 | 0.0035 | 0.0003 | weak |
| 3.166 | V2 (F p 98%) | C2 (V d 79% and F p 19%) | 0.0128, 0.0014, 0.0007 | 0.0106 | 0.0011 | 0.0006 | weak |
| 3.184 | V3 (F p 98%) | C2 (V d 79% and F p 19%) | 0.0000, 0.0004, 0.0209 | 0.0000 | 0.0003 | 0.0174 | weak |
| 3.187 | V2 (F p 98%) | C3 (V d 79% and F p 20%) | 0.0004, 0.0002, 0.0026 | 0.0003 | 0.0001 | 0.0022 | weak |
| 3.197 | V1 (F p 98%) | C4 (V d 79% and F p 20%) | 0.0003, 0.0000, 0.0000 | 0.0002 | 0.0000 | 0.0000 | forbidden |
| 3.202 | V4 (F p 98%) | C2 (V d 79% and F p 19%) | 0.0013, 0.0005, 0.0022 | 0.0011 | 0.0004 | 0.0018 | weak |
| 3.205 | V3 (F p 98%) | C3 (V d 79% and F p 20%) | 0.0073, 0.0010, 0.0007 | 0.0061 | 0.0008 | 0.0006 | weak |

At Γ:

| ΔE (eV) | From | To | r² along x, y, z (Å²) | f along x | f along y | f along z | Kind |
| --- | --- | --- | --- | --- | --- | --- | --- |
| 3.110 | V1 (F p 98%) | C1 (V d 80% and F p 19%) | 0.0000, 0.0000, 0.0001 | 0.0000 | 0.0000 | 0.0001 | forbidden |
| 3.114 | V2 (F p 97%) | C1 (V d 80% and F p 19%) | 0.0018, 0.0012, 0.0011 | 0.0015 | 0.0010 | 0.0009 | weak |
| 3.147 | V1 (F p 98%) | C2 (V d 78% and F p 20%) | 0.0001, 0.0100, 0.0019 | 0.0001 | 0.0083 | 0.0015 | weak |
| 3.147 | V3 (F p 99%) | C1 (V d 80% and F p 19%) | 0.0016, 0.0043, 0.0015 | 0.0013 | 0.0035 | 0.0012 | weak |
| 3.151 | V2 (F p 97%) | C2 (V d 78% and F p 20%) | 0.0003, 0.0042, 0.0000 | 0.0003 | 0.0035 | 0.0000 | weak |
| 3.176 | V1 (F p 98%) | C3 (V d 79% and F p 20%) | 0.0000, 0.0000, 0.0004 | 0.0000 | 0.0000 | 0.0003 | forbidden |
| 3.180 | V2 (F p 97%) | C3 (V d 79% and F p 20%) | 0.0025, 0.0008, 0.0021 | 0.0021 | 0.0006 | 0.0018 | weak |
| 3.183 | V4 (F p 98%) | C1 (V d 80% and F p 19%) | 0.0009, 0.0011, 0.0003 | 0.0007 | 0.0009 | 0.0003 | forbidden |
| 3.184 | V3 (F p 99%) | C2 (V d 78% and F p 20%) | 0.0004, 0.0020, 0.0000 | 0.0003 | 0.0017 | 0.0000 | weak |
| 3.206 | V1 (F p 98%) | C4 (V d 79% and F p 19%) | 0.0004, 0.0003, 0.0016 | 0.0003 | 0.0003 | 0.0013 | weak |
| 3.210 | V2 (F p 97%) | C4 (V d 79% and F p 19%) | 0.0000, 0.0001, 0.0001 | 0.0000 | 0.0001 | 0.0001 | forbidden |
| 3.213 | V3 (F p 99%) | C3 (V d 79% and F p 20%) | 0.0019, 0.0047, 0.0020 | 0.0016 | 0.0040 | 0.0017 | weak |

The lowest transition, at (0, 0.333, 0.5), goes from F p 98% to V d 80% and F p 19%. It is weak, with f = 0.001 along x. None of the transitions listed is allowed.

#### The spectrum

These are rows of VASP's imaginary part, every 0.1 eV and then every 0.5, on the 5×3×2 mesh, from just under the gap, before any shift.

```
  frequency dependent IMAGINARY DIELECTRIC FUNCTION (independent particle, no local field effects) density-density
     E(ev)      X         Y         Z        XY        YZ        ZX
    2.800000    0.000000    0.000000    0.000000    0.000000    0.000000    0.000000
    2.900000    0.000000    0.000000    0.000000    0.000000    0.000000    0.000000
    3.000000    0.000000    0.000000    0.000000    0.000000    0.000000    0.000000
    3.100000    0.059676    0.024359    0.047757    0.027411   -0.014325    0.000818
    3.200000    0.637736    0.530389    0.486922    0.208311   -0.053597    0.176368
    3.300000    0.338326    0.603878    0.442869    0.045643   -0.098443    0.148688
    3.400000    0.409931    1.335618    0.504687   -0.239302   -0.066921   -0.071961
    3.500000    0.736368    0.966722    0.697970   -0.273389    0.141221   -0.027133
    3.600000    0.850826    0.802070    0.991140   -0.137756    0.187678    0.100053
    3.700000    1.244104    0.911256    1.170266   -0.449309    0.046199   -0.078456
    3.800000    1.429492    1.706488    1.482755    0.228144    0.058712   -0.004533
    3.900000    1.512035    1.535017    1.482910    0.065364    0.281426    0.133426
    4.000000    1.804741    1.582838    1.298612    0.003459    0.227969   -0.125362
    4.100000    1.898747    2.044527    1.791734   -0.289014    0.303058    0.049232
    4.200000    2.144722    1.765340    2.094188   -0.321247    0.175427   -0.063240
    4.300000    2.285716    1.695637    1.666251   -0.302244    0.013782   -0.361313
    4.400000    3.024925    3.451497    3.075674    0.230061   -0.225241   -0.072144
    4.500000    5.411116    6.427413    3.020040    0.798789   -0.186154   -0.005272
    4.600000    4.403898    4.695299    2.763437    0.465791    0.215934   -0.532243
    4.700000    5.196896    4.187145    3.129652    0.044980    0.313403    0.256021
    4.800000    4.525773    3.655837    3.633339   -0.410742    0.224788    0.589230
    4.900000    3.105015    3.735218    3.416089   -0.212378   -0.411754   -0.031164
    5.000000    2.308706    1.713645    2.363041   -0.080308    0.166604    0.213169
    5.100000    2.330974    1.753341    3.128154    0.128992    0.253299    0.591217
    5.200000    1.241284    1.636013    1.449759   -0.014155   -0.055089   -0.020824
    5.300000    0.888138    1.010584    1.071388    0.067653    0.004439   -0.000327
    5.400000    0.817711    1.226252    1.147182   -0.022440    0.051137    0.083779
    5.500000    0.882338    1.022779    1.081423   -0.120345    0.029007   -0.073945
    5.600000    0.881715    0.934500    1.087230    0.030016    0.185027   -0.011628
    5.700000    0.875996    1.054098    0.901429    0.099184   -0.116972   -0.042286
    5.800000    1.399025    1.337063    1.725801   -0.167625    0.097430   -0.099818
    5.900000    1.090706    0.931609    1.192902   -0.196379   -0.048867   -0.197609
    6.000000    1.042688    0.997529    1.187434    0.035075   -0.192511   -0.146800
    6.100000    0.809555    1.476516    1.167380    0.170057   -0.331514   -0.127202
    6.200000    0.862991    0.745663    0.989864   -0.006145   -0.067630    0.015263
    6.300000    1.061013    1.079322    1.115954    0.198689   -0.143252    0.127016
    6.400000    0.768550    0.889975    0.876285    0.052685   -0.018483   -0.129202
    6.500000    0.608259    0.876478    0.650055    0.228499   -0.010048   -0.122135
    6.600000    0.745480    0.776658    0.732884    0.122889   -0.029295   -0.004461
    6.700000    1.171229    1.276994    1.187764    0.129188   -0.023172   -0.128176
    6.800000    1.023459    1.055288    1.499961   -0.073630   -0.089779    0.010247
    6.900000    1.578149    1.626193    1.868276   -0.063463   -0.061425    0.145158
    7.000000    2.106151    2.271352    2.052300    0.003703    0.108207   -0.203110
    7.100000    1.602056    2.327784    2.194890   -0.217354    0.297429    0.159124
    7.200000    2.200555    2.707129    3.530945   -0.454745    0.644308   -0.395314
    7.300000    1.680533    2.526027    3.580680   -0.085327   -0.145905   -0.317498
    7.400000    1.925220    2.381776    3.247991    0.094515   -0.421862   -0.260979
    7.500000    3.565777    2.926748    3.039793    0.186552   -0.797401   -0.390881
    7.600000    1.888005    1.355414    1.768670    0.158080    0.120356    0.239907
    7.700000    1.747529    1.913617    1.692488    0.348606   -0.301184   -0.026276
    7.800000    1.186017    1.430999    1.543549    0.182380    0.144932    0.329501
    7.900000    1.501758    1.116314    1.268849   -0.163240    0.165003   -0.097753
    8.000000    1.998098    0.997279    1.308910   -0.370318    0.272219   -0.126104
    8.100000    1.449728    0.809882    0.879214   -0.400378    0.027182   -0.095267
    8.200000    1.569600    1.117645    1.461160   -0.269681    0.111802    0.167564
    8.300000    1.567258    1.013427    1.274801   -0.024573    0.150914    0.326955
    8.400000    1.579705    1.090451    0.980726   -0.291206    0.016852    0.097679
    8.500000    6.067527    1.659114    2.005073   -1.195965    0.629365   -0.767092
    8.600000    2.308503    1.683525    6.649267   -0.160003    0.728453    0.826409
    8.700000    3.478662    1.788623    1.366186    0.835453    0.370931    0.561104
    8.800000    2.759974    5.172775    2.355119    0.297609   -0.456775   -0.627594
    8.900000    1.315989    1.923115    1.664267    0.243778    0.067199   -0.300529
    9.000000    1.113995    1.793137    2.228165    0.084669   -0.205442    0.031726
    9.100000    1.768645    1.192832    1.073857    0.030820    0.208877   -0.454251
    9.200000    1.199830    1.091847    1.615955    0.200614   -0.269863   -0.100182
    9.300000    0.361685    0.447235    0.423243    0.103617    0.061103    0.005366
    9.400000    0.466729    0.473634    0.495314    0.063369    0.166409    0.021273
    9.500000    0.223251    0.230360    0.403604    0.021093    0.032010   -0.016517
    9.600000    0.642202    0.425825    0.748045   -0.063838    0.003763    0.040454
    9.700000    0.320411    0.504064    0.603709    0.052594   -0.138047    0.019644
    9.800000    0.408540    0.516972    0.647089    0.019332    0.023724    0.041289
    9.900000    0.556950    0.591701    0.604341   -0.013277    0.035043    0.036395
   10.000000    0.483950    0.732131    0.637397   -0.046258    0.070560   -0.103373
   10.100000    0.608568    1.069498    0.996169   -0.046597    0.371246   -0.087788
   10.200000    0.811782    0.784857    1.113998    0.047507    0.057464   -0.196160
   10.300000    0.733598    1.172159    1.004758   -0.071630   -0.270913   -0.078233
   10.400000    1.085719    1.174364    1.161516    0.063749   -0.016669   -0.109981
   10.500000    1.065590    1.228340    1.189384    0.004235   -0.088523   -0.091154
   10.600000    0.973086    1.008279    1.299424    0.007050    0.022794    0.027598
   10.700000    1.218335    1.063477    1.384544   -0.047436   -0.028160    0.014420
   10.800000    1.651087    1.199177    1.589440    0.000065    0.027685    0.239369
   10.900000    1.503364    1.298669    1.472028   -0.013148    0.189786   -0.004983
   11.000000    1.377120    1.059997    1.193030   -0.034180    0.094711    0.023199
   11.100000    1.732566    1.495259    1.595535    0.109826   -0.111624   -0.189890
   11.200000    1.541180    1.321909    1.544085    0.051701   -0.026684   -0.074717
   11.300000    1.955281    1.684613    1.826835    0.214392   -0.016895   -0.260784
   11.400000    1.869029    1.674725    1.541702    0.185932   -0.085470   -0.097771
   11.500000    1.575410    1.658184    1.633122    0.041034   -0.023411    0.016129
   11.600000    1.754105    1.810232    1.615424    0.235519   -0.100401   -0.033968
   11.700000    1.674313    1.594177    1.684135    0.113386   -0.042908    0.017403
   11.800000    1.718476    1.852711    1.544942    0.088733   -0.041993    0.073349
   11.900000    1.779166    1.917777    1.620616    0.026205    0.004302    0.007159
   12.000000    1.857415    2.074908    1.802568    0.101345   -0.142002    0.022975
   12.100000    1.675154    2.065513    1.858706    0.182676    0.005971    0.087220
   12.200000    1.758518    2.110121    1.783621    0.056071   -0.072040    0.009713
   12.300000    1.581899    1.849078    1.601870    0.114121   -0.048109    0.050087
   12.400000    1.556583    1.812893    1.581034    0.117835    0.057748    0.050058
   12.500000    1.393902    1.727134    1.466710    0.157233    0.121154   -0.009460
   12.600000    1.357127    1.558593    1.401241    0.170619    0.056838    0.003939
   12.700000    1.441908    1.521442    1.552417    0.080048    0.116300   -0.049719
   12.800000    1.356431    1.449415    1.436364    0.070946    0.080924   -0.016381
   12.900000    1.308057    1.315831    1.445613    0.019320    0.098278    0.076184
   13.000000    1.403456    1.345640    1.467809   -0.006183    0.119224    0.097671
   13.500000    0.993237    0.950698    1.122316    0.037922   -0.014453    0.028896
   14.000000    0.989269    0.800243    0.991895    0.049513    0.008128    0.012746
   14.500000    0.868834    0.768630    0.814916    0.018453    0.006787   -0.009394
   15.000000    0.693513    0.707646    0.802292   -0.012167   -0.018472    0.093187
   15.500000    0.715116    0.678256    0.748446   -0.005761    0.016292    0.018342
   16.000000    0.780254    0.769654    0.799984   -0.013152   -0.038144    0.047938
   16.500000    0.801712    0.762522    0.807984   -0.024723   -0.073272    0.046835
   17.000000    0.734718    0.754130    0.819644   -0.019377    0.006921   -0.008135
   17.500000    0.781942    0.658256    0.733361    0.018531   -0.013884   -0.007124
   18.000000    0.749956    0.756264    0.831192    0.015472   -0.033540   -0.037937
   18.500000    0.779046    0.861430    0.829265   -0.016192   -0.020971   -0.007049
   19.000000    0.837669    0.889199    0.838482    0.022760    0.022773    0.004890
   19.500000    0.969009    0.999338    0.886176   -0.008494   -0.002348   -0.008530
   20.000000    0.985193    1.055863    0.923564   -0.013960    0.014779    0.025616
   20.500000    1.004110    0.960181    0.889226   -0.006639   -0.012458    0.000641
   21.000000    0.960064    0.950174    0.971014    0.014879    0.005561    0.021481
   21.500000    0.963780    0.958002    0.923347    0.034031    0.035105    0.007656
   22.000000    0.959552    0.972261    0.971021   -0.018103    0.033790   -0.000041
   22.500000    0.910891    0.952401    0.928117   -0.032632   -0.021302    0.010397
   23.000000    0.967941    0.973353    0.898743   -0.024041   -0.019180    0.007300
   23.500000    0.945542    0.887035    0.896838   -0.002030    0.013139    0.040304
```

Every transition under 30 eV was moved up by the 1.453 eV that brings the gap to HSE06's, with its dipole kept, and ε₁ was found again. That takes the mean static permittivity from 3.01 to 2.69, with principal values from 2.65 to 2.73.

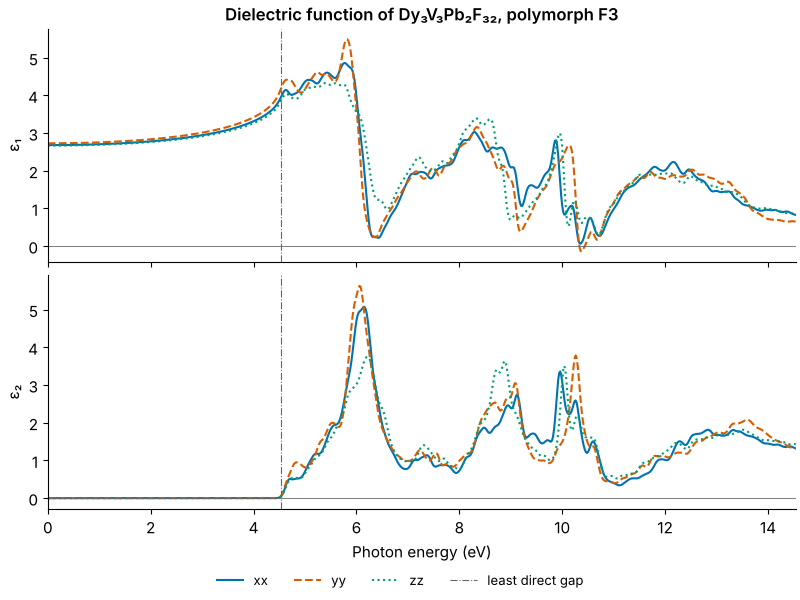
The real (top) and imaginary (bottom) diagonal parts of the dielectric tensor from independent transitions in r²SCAN+rVV10, moved up by 1.45 eV to HSE06's gap, smoothed by 0.05 eV.

The table gives the tensor that results, in the axes above, each value as a mean over 0.02 eV. The complex index is n + ik = √ε, the absorption coefficient is α = 4πk/λ, and the reflectance face on is |(√ε − 1)/(√ε + 1)|². In the table n, k and α are those of the mean of the tensor's diagonal, and R is the mean over its three principal polarisations.

| Energy (eV) | ε₁ xx | ε₁ yy | ε₁ zz | ε₁ xy | ε₁ xz | ε₁ yz | ε₂ xx | ε₂ yy | ε₂ zz | ε₂ xy | ε₂ xz | ε₂ yz | n | k | α (1/µm) | R (%) |
| --- | --- | --- | --- | --- | --- | --- | --- | --- | --- | --- | --- | --- | --- | --- | --- | --- |
| 0.0 | 2.68 | 2.73 | 2.67 | 0.01 | -0.02 | 0.02 | 0.00 | 0.00 | 0.00 | 0.00 | 0.00 | 0.00 | 1.641 | 0.000 | 0.00 | 5.9 |
| 0.5 | 2.69 | 2.74 | 2.67 | 0.01 | -0.02 | 0.02 | 0.00 | 0.00 | 0.00 | 0.00 | 0.00 | 0.00 | 1.643 | 0.000 | 0.00 | 5.9 |
| 1.0 | 2.70 | 2.75 | 2.69 | 0.01 | -0.02 | 0.02 | 0.00 | 0.00 | 0.00 | 0.00 | 0.00 | 0.00 | 1.648 | 0.000 | 0.00 | 6.0 |
| 1.5 | 2.73 | 2.79 | 2.72 | 0.01 | -0.02 | 0.02 | 0.00 | 0.00 | 0.00 | 0.00 | 0.00 | 0.00 | 1.657 | 0.000 | 0.00 | 6.1 |
| 2.0 | 2.78 | 2.84 | 2.76 | 0.01 | -0.02 | 0.02 | 0.00 | 0.00 | 0.00 | 0.00 | 0.00 | 0.00 | 1.671 | 0.000 | 0.00 | 6.3 |
| 2.5 | 2.85 | 2.91 | 2.83 | 0.00 | -0.03 | 0.02 | 0.00 | 0.00 | 0.00 | 0.00 | 0.00 | 0.00 | 1.691 | 0.000 | 0.00 | 6.6 |
| 3.0 | 2.94 | 3.01 | 2.92 | 0.00 | -0.03 | 0.02 | 0.00 | 0.00 | 0.00 | 0.00 | 0.00 | 0.00 | 1.720 | 0.000 | 0.00 | 7.0 |
| 3.5 | 3.09 | 3.17 | 3.05 | 0.00 | -0.03 | 0.02 | 0.00 | 0.00 | 0.00 | 0.00 | 0.00 | 0.00 | 1.761 | 0.000 | 0.00 | 7.6 |
| 3.6 | 3.12 | 3.21 | 3.08 | 0.00 | -0.03 | 0.03 | 0.00 | 0.00 | 0.00 | 0.00 | 0.00 | 0.00 | 1.771 | 0.000 | 0.00 | 7.7 |
| 3.7 | 3.16 | 3.25 | 3.12 | 0.00 | -0.03 | 0.03 | 0.00 | 0.00 | 0.00 | 0.00 | 0.00 | 0.00 | 1.783 | 0.000 | 0.00 | 7.9 |
| 3.8 | 3.21 | 3.30 | 3.16 | 0.00 | -0.03 | 0.03 | 0.00 | 0.00 | 0.00 | 0.00 | 0.00 | 0.00 | 1.795 | 0.000 | 0.00 | 8.1 |
| 3.9 | 3.26 | 3.36 | 3.21 | 0.00 | -0.03 | 0.03 | 0.00 | 0.00 | 0.00 | 0.00 | 0.00 | 0.00 | 1.809 | 0.000 | 0.00 | 8.3 |
| 4.0 | 3.31 | 3.42 | 3.26 | 0.00 | -0.03 | 0.03 | 0.00 | 0.00 | 0.00 | 0.00 | 0.00 | 0.00 | 1.825 | 0.000 | 0.00 | 8.5 |
| 4.1 | 3.38 | 3.49 | 3.32 | 0.00 | -0.03 | 0.03 | 0.00 | 0.00 | 0.00 | 0.00 | 0.00 | 0.00 | 1.843 | 0.000 | 0.00 | 8.8 |
| 4.2 | 3.46 | 3.58 | 3.39 | 0.00 | -0.03 | 0.03 | 0.00 | 0.00 | 0.00 | 0.00 | 0.00 | 0.00 | 1.865 | 0.000 | 0.00 | 9.1 |
| 4.3 | 3.55 | 3.69 | 3.48 | 0.00 | -0.03 | 0.03 | 0.00 | 0.00 | 0.00 | 0.00 | 0.00 | 0.00 | 1.890 | 0.000 | 0.00 | 9.5 |
| 4.4 | 3.67 | 3.83 | 3.59 | 0.00 | -0.02 | 0.03 | 0.00 | 0.00 | 0.00 | 0.00 | 0.00 | 0.00 | 1.922 | 0.000 | 0.00 | 10.0 |
| 4.5 | 3.85 | 4.04 | 3.76 | 0.02 | -0.01 | 0.02 | 0.00 | 0.00 | 0.00 | 0.00 | 0.00 | 0.00 | 1.970 | 0.000 | 0.00 | 10.7 |
| 4.6 | 4.18 | 4.51 | 4.04 | 0.08 | 0.04 | 0.01 | 0.12 | 0.25 | 0.15 | 0.10 | 0.00 | -0.01 | 2.061 | 0.042 | 1.95 | 12.0 |
| 4.7 | 3.89 | 4.28 | 3.93 | -0.16 | -0.11 | -0.02 | 0.55 | 0.60 | 0.47 | 0.09 | 0.26 | -0.03 | 2.012 | 0.135 | 6.41 | 11.5 |
| 4.8 | 4.02 | 4.00 | 3.89 | -0.33 | -0.21 | 0.18 | 0.52 | 1.12 | 0.51 | -0.04 | 0.03 | -0.10 | 2.000 | 0.179 | 8.72 | 11.4 |
| 4.9 | 4.16 | 4.04 | 4.02 | -0.13 | -0.10 | 0.14 | 0.48 | 0.96 | 0.53 | -0.27 | 0.09 | -0.03 | 2.024 | 0.163 | 8.07 | 11.8 |
| 5.0 | 4.39 | 4.10 | 4.28 | -0.01 | -0.19 | 0.23 | 0.69 | 0.88 | 0.57 | -0.14 | -0.01 | 0.18 | 2.070 | 0.171 | 8.69 | 12.4 |
| 5.1 | 4.32 | 4.42 | 4.24 | -0.03 | -0.31 | 0.03 | 1.03 | 0.95 | 0.74 | -0.16 | -0.08 | 0.15 | 2.091 | 0.216 | 11.16 | 12.9 |
| 5.2 | 4.25 | 4.57 | 4.27 | 0.19 | 0.02 | 0.05 | 1.31 | 1.09 | 1.03 | -0.06 | -0.26 | 0.09 | 2.106 | 0.271 | 14.28 | 13.4 |
| 5.3 | 4.38 | 4.42 | 4.28 | -0.01 | 0.08 | 0.01 | 1.15 | 1.72 | 1.04 | -0.15 | 0.04 | 0.19 | 2.112 | 0.309 | 16.59 | 13.7 |
| 5.4 | 4.61 | 4.64 | 4.41 | -0.06 | -0.21 | -0.10 | 1.41 | 1.66 | 1.28 | 0.03 | 0.06 | 0.01 | 2.160 | 0.336 | 18.37 | 14.4 |
| 5.5 | 4.51 | 4.33 | 4.12 | -0.17 | -0.25 | 0.06 | 1.83 | 2.06 | 1.54 | -0.35 | -0.18 | 0.21 | 2.122 | 0.426 | 23.77 | 14.5 |
| 5.6 | 4.25 | 4.20 | 4.30 | 0.36 | -0.13 | -0.19 | 1.99 | 2.02 | 2.01 | -0.39 | -0.16 | 0.24 | 2.115 | 0.475 | 26.95 | 14.9 |
| 5.7 | 4.71 | 4.73 | 4.23 | 0.35 | -0.20 | -0.34 | 2.02 | 1.74 | 2.07 | -0.15 | 0.00 | 0.14 | 2.180 | 0.445 | 25.74 | 15.5 |
| 5.8 | 4.87 | 5.61 | 4.25 | 0.66 | 0.03 | -0.27 | 2.93 | 3.29 | 2.73 | 0.17 | -0.25 | -0.70 | 2.309 | 0.647 | 38.01 | 18.6 |
| 5.9 | 4.69 | 5.15 | 3.67 | 0.37 | -0.14 | 0.24 | 3.45 | 4.33 | 2.80 | 0.34 | 0.00 | -0.23 | 2.261 | 0.780 | 46.65 | 19.4 |
| 6.0 | 4.33 | 3.67 | 3.42 | 0.05 | -0.07 | 0.34 | 4.93 | 4.48 | 3.05 | 0.39 | -0.88 | -0.05 | 2.173 | 0.956 | 58.15 | 20.6 |
| 6.1 | 2.86 | 1.34 | 3.47 | -0.35 | 0.79 | 0.54 | 4.81 | 5.79 | 3.47 | 0.59 | -0.02 | 0.10 | 1.987 | 1.180 | 72.96 | 23.7 |
| 6.2 | 1.05 | 0.71 | 2.61 | -0.49 | 0.46 | 0.18 | 5.00 | 4.23 | 3.97 | -0.23 | 0.15 | 0.78 | 1.745 | 1.261 | 79.23 | 24.0 |
| 6.3 | -0.06 | 0.07 | 1.56 | 0.16 | 0.03 | -0.38 | 3.35 | 3.19 | 3.66 | -0.52 | 0.27 | 0.41 | 1.408 | 1.208 | 77.13 | 22.9 |
| 6.4 | 0.14 | 0.10 | 1.10 | 0.25 | 0.07 | 0.05 | 2.93 | 2.27 | 2.77 | -0.20 | -0.03 | 0.20 | 1.253 | 1.060 | 68.78 | 19.6 |
| 6.5 | 0.38 | 0.66 | 1.13 | 0.22 | 0.11 | -0.07 | 1.83 | 1.80 | 2.47 | 0.11 | 0.30 | 0.08 | 1.200 | 0.847 | 55.77 | 14.2 |
| 6.6 | 0.60 | 0.90 | 0.89 | 0.10 | -0.25 | -0.15 | 1.46 | 1.48 | 1.85 | 0.15 | 0.14 | 0.08 | 1.136 | 0.704 | 47.10 | 10.4 |
| 6.7 | 0.89 | 1.04 | 1.21 | 0.00 | -0.16 | -0.12 | 1.24 | 1.20 | 1.26 | 0.04 | 0.12 | -0.03 | 1.154 | 0.535 | 36.30 | 6.5 |
| 6.8 | 1.06 | 1.32 | 1.38 | -0.01 | -0.10 | -0.05 | 0.90 | 1.19 | 1.04 | 0.07 | -0.08 | 0.01 | 1.200 | 0.435 | 30.00 | 4.6 |
| 6.9 | 1.42 | 1.50 | 1.69 | 0.02 | -0.16 | -0.08 | 0.74 | 0.92 | 0.95 | -0.03 | 0.00 | 0.07 | 1.285 | 0.338 | 23.62 | 3.7 |
| 7.0 | 1.72 | 1.70 | 1.94 | 0.09 | -0.18 | -0.07 | 0.70 | 0.99 | 0.90 | -0.04 | -0.12 | -0.10 | 1.374 | 0.315 | 22.35 | 4.2 |
| 7.1 | 2.06 | 1.88 | 2.10 | 0.18 | 0.00 | -0.26 | 1.09 | 1.09 | 1.07 | -0.06 | -0.07 | 0.13 | 1.467 | 0.369 | 26.56 | 5.9 |
| 7.2 | 1.96 | 2.03 | 2.46 | 0.07 | -0.05 | 0.02 | 0.92 | 1.29 | 1.13 | 0.20 | -0.11 | -0.10 | 1.512 | 0.369 | 26.93 | 6.2 |
| 7.3 | 1.94 | 1.78 | 2.18 | 0.04 | -0.09 | -0.13 | 1.01 | 1.21 | 1.35 | -0.11 | -0.18 | 0.09 | 1.460 | 0.408 | 30.20 | 6.1 |
| 7.4 | 1.74 | 1.91 | 1.94 | 0.22 | -0.16 | -0.17 | 1.29 | 0.93 | 1.23 | 0.02 | -0.03 | -0.05 | 1.423 | 0.404 | 30.29 | 5.7 |
| 7.5 | 1.85 | 2.19 | 2.00 | 0.13 | 0.00 | -0.09 | 0.73 | 1.17 | 1.10 | 0.09 | -0.18 | -0.18 | 1.459 | 0.343 | 26.07 | 5.4 |
| 7.6 | 2.05 | 1.63 | 2.11 | 0.02 | 0.14 | 0.13 | 0.87 | 1.15 | 0.84 | 0.20 | -0.14 | -0.14 | 1.429 | 0.334 | 25.74 | 5.2 |
| 7.7 | 2.23 | 2.27 | 2.40 | 0.10 | 0.02 | 0.00 | 0.91 | 0.89 | 1.26 | 0.14 | 0.18 | -0.14 | 1.552 | 0.328 | 25.60 | 6.3 |
| 7.8 | 2.23 | 2.20 | 2.29 | 0.01 | -0.19 | 0.11 | 0.87 | 0.92 | 0.80 | 0.12 | -0.05 | -0.12 | 1.523 | 0.283 | 22.41 | 5.5 |
| 7.9 | 2.26 | 2.45 | 2.47 | 0.05 | -0.04 | 0.02 | 0.67 | 0.74 | 0.82 | 0.04 | -0.20 | -0.04 | 1.564 | 0.237 | 18.98 | 5.7 |
| 8.0 | 2.65 | 2.67 | 2.73 | -0.05 | 0.03 | 0.05 | 0.78 | 1.15 | 0.74 | 0.26 | -0.12 | -0.08 | 1.659 | 0.269 | 21.82 | 7.2 |
| 8.1 | 2.95 | 2.85 | 3.18 | 0.02 | -0.08 | 0.04 | 1.04 | 1.28 | 1.05 | 0.09 | -0.05 | 0.01 | 1.760 | 0.319 | 26.22 | 8.8 |
| 8.2 | 2.90 | 2.94 | 3.23 | -0.27 | 0.08 | 0.00 | 1.06 | 1.14 | 1.05 | 0.05 | -0.01 | -0.02 | 1.765 | 0.307 | 25.50 | 8.8 |
| 8.3 | 3.19 | 3.27 | 3.35 | -0.14 | 0.10 | 0.09 | 1.42 | 1.38 | 1.39 | -0.17 | 0.04 | -0.13 | 1.847 | 0.378 | 31.78 | 10.4 |
| 8.4 | 2.78 | 3.15 | 3.03 | -0.17 | -0.22 | 0.20 | 1.79 | 2.17 | 2.11 | 0.20 | -0.06 | 0.12 | 1.815 | 0.556 | 47.37 | 11.8 |
| 8.5 | 2.54 | 2.84 | 3.20 | -0.21 | 0.19 | 0.19 | 2.00 | 2.15 | 2.13 | -0.11 | -0.21 | 0.29 | 1.790 | 0.586 | 50.45 | 11.9 |
| 8.6 | 2.62 | 2.39 | 3.23 | -0.10 | -0.21 | 0.01 | 1.62 | 2.49 | 2.40 | -0.32 | 0.00 | 0.14 | 1.767 | 0.613 | 53.42 | 12.1 |
| 8.7 | 2.58 | 2.26 | 2.96 | 0.30 | -0.04 | -0.45 | 1.91 | 2.75 | 3.68 | -0.44 | -0.52 | 0.54 | 1.790 | 0.776 | 68.40 | 14.8 |
| 8.8 | 2.75 | 2.04 | 2.23 | 0.40 | -0.02 | -0.49 | 1.98 | 2.02 | 2.90 | -0.13 | -0.25 | -0.10 | 1.677 | 0.686 | 61.21 | 12.5 |
| 8.9 | 2.50 | 2.14 | 1.01 | 0.36 | 0.16 | -0.25 | 2.45 | 2.65 | 4.32 | 0.11 | -0.41 | -0.31 | 1.665 | 0.943 | 85.10 | 17.1 |
| 9.0 | 2.01 | 1.77 | 0.60 | 0.43 | 0.19 | 0.30 | 2.22 | 2.38 | 2.44 | 0.29 | -0.36 | -0.44 | 1.454 | 0.808 | 73.71 | 13.6 |
| 9.1 | 2.63 | 1.02 | 0.83 | 0.08 | 0.33 | 0.41 | 3.14 | 3.68 | 2.29 | 0.59 | 0.02 | -0.57 | 1.562 | 0.973 | 89.71 | 17.3 |
| 9.2 | 0.90 | 0.37 | 0.63 | -0.44 | 0.25 | 0.38 | 2.30 | 2.16 | 1.84 | 0.15 | 0.21 | 0.36 | 1.188 | 0.883 | 82.37 | 15.7 |
| 9.3 | 1.56 | 0.50 | 0.87 | -0.44 | -0.10 | 0.20 | 1.39 | 1.35 | 1.43 | 0.12 | 0.15 | 0.06 | 1.157 | 0.601 | 56.64 | 9.4 |
| 9.4 | 1.55 | 0.82 | 1.16 | -0.44 | 0.04 | 0.28 | 1.65 | 1.07 | 1.26 | -0.20 | 0.09 | 0.13 | 1.214 | 0.546 | 52.03 | 7.6 |
| 9.5 | 1.35 | 1.28 | 1.18 | -0.21 | 0.07 | 0.14 | 1.80 | 0.99 | 1.38 | -0.44 | -0.06 | 0.30 | 1.255 | 0.555 | 53.40 | 6.9 |
| 9.6 | 1.77 | 1.61 | 1.49 | 0.10 | 0.22 | 0.03 | 1.25 | 0.91 | 0.95 | -0.12 | -0.06 | 0.35 | 1.332 | 0.390 | 37.92 | 4.9 |
| 9.7 | 2.05 | 1.55 | 1.43 | 0.09 | 0.21 | 0.00 | 1.57 | 0.87 | 0.97 | -0.19 | 0.27 | 0.18 | 1.360 | 0.419 | 41.18 | 5.4 |
| 9.8 | 2.20 | 1.92 | 2.12 | -0.15 | -0.11 | -0.08 | 1.13 | 0.74 | 0.89 | -0.15 | 0.25 | 0.13 | 1.475 | 0.312 | 31.01 | 5.3 |
| 9.9 | 3.61 | 2.32 | 2.86 | -0.12 | -0.43 | 0.23 | 2.95 | 1.46 | 1.37 | -0.56 | -0.28 | 0.30 | 1.794 | 0.537 | 53.92 | 11.1 |
| 10.0 | 0.70 | 2.42 | 3.49 | 0.53 | -0.10 | -0.03 | 3.49 | 1.36 | 3.17 | -0.46 | 0.31 | 0.54 | 1.683 | 0.795 | 80.53 | 16.1 |
| 10.1 | 1.10 | 3.08 | 0.35 | 0.76 | 0.00 | -0.36 | 2.16 | 1.92 | 2.27 | -0.06 | -0.23 | 0.22 | 1.433 | 0.738 | 75.59 | 14.7 |
| 10.2 | 1.23 | 2.79 | 1.50 | 0.27 | -0.53 | -0.45 | 2.06 | 3.55 | 1.46 | 0.14 | -0.07 | -0.35 | 1.554 | 0.758 | 78.33 | 12.5 |
| 10.3 | -0.46 | -0.39 | 0.88 | 0.05 | 0.34 | 0.05 | 2.34 | 3.83 | 2.37 | 0.46 | -0.29 | -0.11 | 1.195 | 1.191 | 124.33 | 23.7 |
| 10.4 | -0.14 | -0.24 | 0.28 | 0.09 | -0.11 | 0.15 | 1.51 | 1.79 | 1.41 | -0.02 | 0.23 | -0.06 | 0.876 | 0.896 | 94.42 | 18.8 |
| 10.5 | 0.61 | 0.07 | 0.65 | 0.06 | -0.15 | 0.06 | 1.08 | 1.36 | 1.63 | 0.22 | -0.16 | 0.03 | 0.967 | 0.702 | 74.75 | 11.8 |
| 10.6 | 0.58 | 0.52 | 0.81 | 0.00 | 0.10 | -0.30 | 1.79 | 1.51 | 1.87 | 0.04 | -0.85 | 0.04 | 1.111 | 0.775 | 83.26 | 11.9 |
| 10.7 | 0.33 | 0.12 | 0.40 | 0.01 | 0.72 | 0.17 | 1.00 | 0.84 | 1.16 | 0.08 | 0.11 | 0.02 | 0.813 | 0.614 | 66.54 | 15.8 |
| 10.8 | 0.48 | 0.61 | 0.66 | -0.02 | 0.15 | 0.06 | 0.79 | 0.42 | 0.63 | 0.15 | 0.20 | 0.09 | 0.845 | 0.364 | 39.87 | 4.8 |
| 10.9 | 0.75 | 0.93 | 0.97 | -0.03 | 0.02 | -0.11 | 0.51 | 0.47 | 0.57 | 0.03 | 0.13 | 0.11 | 0.977 | 0.264 | 29.20 | 2.0 |
| 11.0 | 0.96 | 1.11 | 1.07 | -0.08 | 0.06 | -0.10 | 0.39 | 0.41 | 0.54 | 0.05 | -0.02 | -0.01 | 1.045 | 0.214 | 23.83 | 1.2 |
| 11.1 | 1.20 | 1.42 | 1.41 | 0.00 | 0.03 | -0.07 | 0.33 | 0.49 | 0.51 | 0.01 | 0.01 | -0.04 | 1.174 | 0.190 | 21.36 | 1.4 |
| 11.2 | 1.45 | 1.47 | 1.34 | -0.03 | -0.03 | 0.08 | 0.38 | 0.56 | 0.61 | 0.03 | 0.04 | -0.06 | 1.211 | 0.214 | 24.32 | 1.9 |
| 11.3 | 1.57 | 1.70 | 1.64 | 0.03 | 0.03 | 0.07 | 0.51 | 0.70 | 0.70 | 0.07 | 0.03 | 0.07 | 1.302 | 0.243 | 27.87 | 2.8 |
| 11.4 | 1.63 | 1.74 | 1.71 | -0.02 | -0.10 | 0.01 | 0.52 | 0.63 | 0.65 | -0.07 | -0.06 | -0.01 | 1.320 | 0.228 | 26.31 | 2.8 |
| 11.5 | 1.78 | 1.91 | 1.94 | 0.01 | -0.04 | 0.07 | 0.51 | 0.72 | 0.80 | -0.05 | -0.10 | 0.06 | 1.392 | 0.243 | 28.32 | 3.7 |
| 11.6 | 1.85 | 1.65 | 1.81 | 0.04 | 0.02 | -0.15 | 0.65 | 0.84 | 0.96 | -0.01 | -0.10 | 0.24 | 1.364 | 0.299 | 35.19 | 4.1 |
| 11.7 | 1.99 | 2.04 | 1.85 | 0.07 | -0.01 | -0.20 | 0.71 | 0.96 | 1.01 | -0.07 | -0.12 | -0.02 | 1.435 | 0.311 | 36.92 | 4.8 |
| 11.8 | 2.19 | 1.78 | 1.86 | 0.12 | 0.04 | 0.14 | 0.86 | 1.06 | 1.03 | 0.07 | -0.14 | -0.11 | 1.435 | 0.342 | 40.92 | 5.2 |
| 11.9 | 2.02 | 1.83 | 1.88 | 0.03 | 0.10 | -0.04 | 0.98 | 1.04 | 1.05 | -0.07 | -0.08 | 0.03 | 1.427 | 0.358 | 43.21 | 5.2 |
| 12.0 | 1.96 | 1.71 | 1.89 | 0.05 | 0.15 | 0.04 | 1.01 | 1.11 | 1.23 | 0.07 | -0.03 | 0.02 | 1.416 | 0.394 | 47.88 | 5.5 |
| 12.1 | 2.21 | 1.90 | 1.98 | 0.04 | 0.16 | 0.00 | 1.05 | 1.11 | 1.29 | -0.03 | 0.02 | 0.02 | 1.478 | 0.390 | 47.77 | 6.1 |
| 12.2 | 2.27 | 1.93 | 1.78 | 0.13 | 0.07 | 0.08 | 1.37 | 1.27 | 1.43 | -0.02 | 0.13 | 0.04 | 1.483 | 0.457 | 56.53 | 7.0 |
| 12.3 | 1.94 | 1.85 | 1.70 | 0.09 | -0.11 | 0.06 | 1.54 | 1.19 | 1.44 | -0.05 | 0.17 | 0.07 | 1.437 | 0.484 | 60.35 | 6.9 |
| 12.4 | 1.95 | 1.84 | 1.66 | 0.09 | -0.03 | -0.12 | 1.27 | 1.14 | 1.22 | 0.01 | 0.05 | 0.09 | 1.414 | 0.427 | 53.66 | 5.9 |
| 12.5 | 2.07 | 2.07 | 1.97 | 0.16 | -0.22 | -0.16 | 1.78 | 1.34 | 1.50 | 0.11 | -0.06 | -0.06 | 1.515 | 0.508 | 64.33 | 8.0 |
| 12.6 | 1.92 | 2.03 | 1.88 | 0.12 | -0.03 | 0.02 | 1.71 | 1.51 | 1.53 | 0.19 | -0.14 | -0.03 | 1.492 | 0.530 | 67.70 | 8.1 |
| 12.7 | 1.75 | 1.93 | 1.68 | 0.12 | -0.01 | -0.01 | 1.71 | 1.45 | 1.42 | 0.14 | -0.03 | 0.10 | 1.438 | 0.531 | 68.38 | 7.6 |
| 12.8 | 1.66 | 1.85 | 1.54 | 0.03 | 0.09 | -0.13 | 1.78 | 1.60 | 1.60 | 0.12 | -0.13 | -0.07 | 1.423 | 0.583 | 75.61 | 8.4 |
| 12.9 | 1.37 | 1.80 | 1.57 | 0.00 | 0.12 | -0.04 | 1.76 | 1.62 | 1.62 | 0.10 | -0.09 | -0.06 | 1.393 | 0.599 | 78.34 | 8.5 |
| 13.0 | 1.52 | 1.77 | 1.62 | 0.12 | 0.16 | -0.08 | 1.67 | 1.78 | 1.71 | 0.12 | 0.02 | 0.00 | 1.416 | 0.607 | 80.03 | 8.8 |
| 13.1 | 1.41 | 1.64 | 1.55 | -0.04 | 0.14 | 0.00 | 1.61 | 1.75 | 1.64 | 0.11 | -0.11 | -0.02 | 1.378 | 0.605 | 80.27 | 8.5 |
| 13.2 | 1.38 | 1.70 | 1.32 | 0.00 | 0.11 | -0.02 | 1.67 | 1.78 | 1.78 | 0.11 | 0.05 | -0.05 | 1.369 | 0.637 | 85.21 | 9.1 |
| 13.3 | 1.42 | 1.64 | 1.50 | -0.02 | 0.08 | 0.00 | 1.91 | 2.03 | 1.81 | 0.06 | 0.00 | -0.05 | 1.408 | 0.681 | 91.83 | 10.1 |
| 13.4 | 1.30 | 1.48 | 1.40 | 0.07 | 0.12 | -0.07 | 1.71 | 1.95 | 1.81 | 0.11 | 0.01 | -0.09 | 1.358 | 0.672 | 91.26 | 9.7 |
| 13.5 | 1.07 | 1.37 | 1.24 | -0.01 | 0.12 | 0.15 | 1.71 | 1.97 | 1.83 | 0.13 | -0.02 | -0.17 | 1.311 | 0.701 | 95.93 | 10.2 |
| 13.6 | 1.04 | 1.20 | 1.09 | -0.01 | 0.02 | 0.07 | 1.62 | 2.14 | 1.77 | 0.09 | 0.10 | -0.06 | 1.276 | 0.722 | 99.47 | 10.4 |
| 13.7 | 1.05 | 0.95 | 1.09 | 0.00 | 0.07 | 0.06 | 1.64 | 2.00 | 1.72 | 0.06 | -0.02 | -0.03 | 1.244 | 0.719 | 99.86 | 10.4 |
| 13.8 | 0.96 | 0.90 | 1.05 | 0.01 | 0.03 | 0.16 | 1.59 | 1.88 | 1.62 | 0.11 | 0.08 | -0.06 | 1.209 | 0.702 | 98.18 | 10.0 |
| 13.9 | 0.94 | 0.77 | 0.97 | 0.00 | 0.01 | 0.12 | 1.43 | 1.78 | 1.49 | 0.06 | 0.02 | 0.16 | 1.160 | 0.675 | 95.05 | 9.4 |
| 14.0 | 0.99 | 0.69 | 1.07 | -0.03 | 0.08 | 0.03 | 1.46 | 1.66 | 1.60 | 0.18 | 0.01 | 0.07 | 1.169 | 0.672 | 95.36 | 9.4 |
| 14.1 | 0.94 | 0.67 | 1.03 | -0.16 | 0.04 | 0.08 | 1.41 | 1.60 | 1.54 | 0.13 | 0.00 | 0.13 | 1.147 | 0.662 | 94.57 | 9.3 |
| 14.2 | 0.91 | 0.72 | 0.95 | -0.11 | 0.08 | -0.01 | 1.45 | 1.51 | 1.50 | 0.00 | -0.07 | 0.08 | 1.135 | 0.656 | 94.36 | 9.1 |
| 14.3 | 0.89 | 0.69 | 0.94 | -0.11 | 0.14 | -0.01 | 1.33 | 1.45 | 1.48 | 0.10 | 0.05 | 0.10 | 1.115 | 0.636 | 92.21 | 8.6 |
| 14.4 | 0.94 | 0.67 | 0.87 | -0.08 | 0.07 | 0.03 | 1.41 | 1.37 | 1.41 | -0.05 | 0.14 | 0.07 | 1.106 | 0.632 | 92.20 | 8.6 |
| 14.5 | 0.84 | 0.69 | 0.88 | -0.04 | 0.04 | -0.02 | 1.33 | 1.30 | 1.45 | 0.01 | 0.05 | 0.10 | 1.091 | 0.624 | 91.76 | 8.4 |
| 15.0 | 0.77 | 0.65 | 0.71 | -0.03 | 0.01 | -0.04 | 1.05 | 0.99 | 1.09 | 0.05 | 0.09 | -0.01 | 0.993 | 0.526 | 79.91 | 6.5 |
| 15.5 | 0.79 | 0.81 | 0.71 | -0.08 | 0.05 | -0.04 | 0.91 | 0.80 | 0.93 | 0.02 | 0.01 | -0.03 | 0.984 | 0.447 | 70.25 | 4.9 |
| 16.0 | 0.86 | 0.95 | 0.87 | -0.05 | 0.04 | 0.01 | 0.81 | 0.75 | 0.79 | 0.02 | 0.00 | 0.00 | 1.020 | 0.385 | 62.40 | 3.6 |
| 16.5 | 1.00 | 0.97 | 0.95 | -0.04 | 0.00 | -0.04 | 0.67 | 0.73 | 0.76 | 0.01 | 0.05 | -0.04 | 1.046 | 0.345 | 57.73 | 2.8 |
| 17.0 | 1.12 | 1.08 | 1.06 | -0.01 | 0.04 | 0.01 | 0.77 | 0.69 | 0.76 | 0.00 | 0.02 | 0.02 | 1.096 | 0.338 | 58.32 | 2.8 |
| 17.5 | 1.02 | 1.08 | 1.07 | -0.06 | 0.01 | -0.03 | 0.77 | 0.73 | 0.76 | -0.01 | 0.05 | -0.01 | 1.086 | 0.346 | 61.42 | 2.9 |
| 18.0 | 1.09 | 1.16 | 1.04 | -0.01 | -0.05 | 0.02 | 0.79 | 0.78 | 0.78 | -0.02 | 0.02 | -0.06 | 1.106 | 0.354 | 64.57 | 3.0 |
| 18.5 | 1.15 | 1.12 | 1.06 | -0.01 | 0.00 | 0.03 | 0.73 | 0.70 | 0.75 | -0.03 | -0.02 | 0.01 | 1.104 | 0.328 | 61.45 | 2.6 |
| 19.0 | 1.11 | 1.20 | 1.10 | -0.03 | -0.01 | 0.00 | 0.78 | 0.68 | 0.74 | 0.02 | 0.00 | -0.01 | 1.116 | 0.329 | 63.43 | 2.7 |
| 19.5 | 1.16 | 1.25 | 1.16 | -0.02 | 0.00 | 0.03 | 0.72 | 0.73 | 0.78 | 0.03 | -0.02 | -0.04 | 1.139 | 0.325 | 64.28 | 2.7 |
| 20.0 | 1.25 | 1.24 | 1.22 | -0.02 | 0.01 | 0.05 | 0.81 | 0.88 | 0.91 | -0.03 | -0.02 | 0.02 | 1.172 | 0.370 | 74.99 | 3.4 |
| 20.5 | 1.25 | 1.22 | 1.19 | -0.04 | 0.01 | 0.01 | 0.86 | 0.92 | 0.88 | 0.01 | -0.01 | 0.03 | 1.168 | 0.380 | 79.02 | 3.6 |
| 21.0 | 1.20 | 1.25 | 1.19 | -0.02 | 0.02 | 0.02 | 0.91 | 1.02 | 0.89 | -0.01 | -0.01 | 0.02 | 1.174 | 0.401 | 85.28 | 3.9 |
| 21.5 | 1.14 | 1.10 | 1.09 | 0.03 | 0.01 | -0.02 | 0.95 | 1.06 | 0.92 | -0.01 | 0.02 | 0.00 | 1.139 | 0.428 | 93.37 | 4.3 |
| 22.0 | 1.05 | 1.11 | 1.08 | -0.04 | 0.02 | 0.01 | 0.99 | 0.95 | 0.91 | -0.01 | 0.00 | -0.02 | 1.123 | 0.423 | 94.27 | 4.1 |
| 22.5 | 1.05 | 1.06 | 1.01 | -0.02 | 0.00 | 0.00 | 0.94 | 0.97 | 0.95 | 0.02 | 0.00 | 0.00 | 1.107 | 0.431 | 98.18 | 4.3 |
| 23.0 | 0.98 | 0.96 | 1.03 | -0.04 | 0.01 | 0.01 | 0.97 | 0.94 | 0.96 | 0.05 | 0.01 | 0.03 | 1.089 | 0.441 | 102.81 | 4.5 |
| 23.5 | 0.97 | 1.00 | 0.96 | -0.04 | 0.02 | -0.04 | 0.92 | 0.96 | 0.91 | -0.02 | 0.00 | 0.04 | 1.077 | 0.430 | 102.46 | 4.3 |
| 24.0 | 0.96 | 0.92 | 0.94 | -0.01 | 0.02 | -0.04 | 0.93 | 0.98 | 0.94 | -0.03 | 0.03 | -0.02 | 1.068 | 0.445 | 108.36 | 4.5 |
| 24.5 | 0.96 | 0.89 | 0.92 | -0.02 | -0.01 | 0.00 | 0.95 | 0.96 | 0.90 | -0.02 | 0.00 | 0.00 | 1.058 | 0.443 | 110.02 | 4.5 |
| 25.0 | 0.84 | 0.86 | 0.87 | -0.01 | 0.03 | -0.04 | 0.92 | 0.91 | 0.89 | -0.06 | 0.02 | -0.03 | 1.026 | 0.443 | 112.20 | 4.6 |

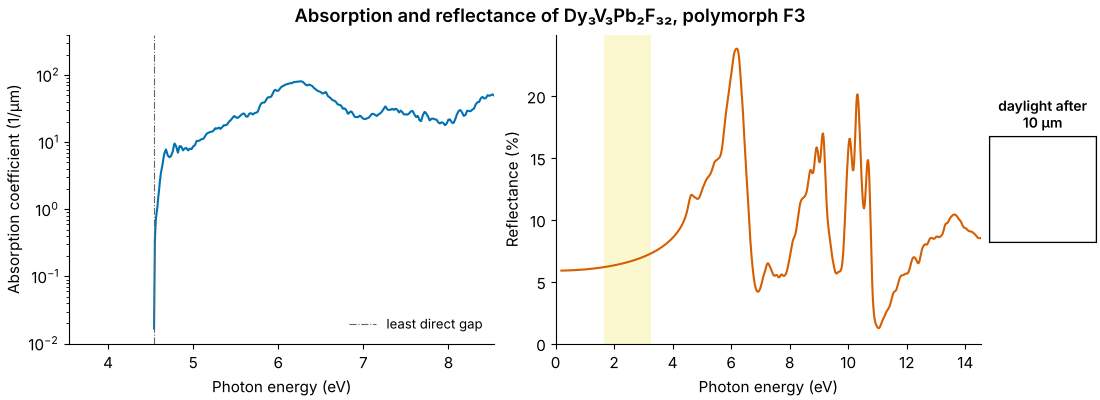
The absorption coefficient of the mean permittivity (left), and the reflectance face on as a mean over polarisations, smoothed by 0.05 eV (middle), moved up by 1.45 eV to HSE06's gap. Yellow marks the visible range. The square is the colour of daylight after 10 µm of the crystal, with no loss to reflection.

Daylight that has passed 10 µm of the crystal has the CIELAB coordinates L* 100, a* 0, b* 0, which is colourless. With no shift it has L* 100, a* 0, b* 0, which is colourless. Daylight and the eye are the CIE's standards, D65 and the observer of 1931.

These are the most prominent peaks of the mean ε₂ between bands below 15 eV, after smoothing by 0.1 eV. The shares are those of the transitions within 0.25 eV of each, by the shells on which they start and end.

| Energy (eV) | ε₂ | Largest shares |
| --- | --- | --- |
| 6.10 | 4.42 | F p → V d 63% and F p → F p 23% |
| 7.30 | 1.18 | F p → V d 43%, F p → F p 27% and F p → Pb s 17% |
| 8.90 | 2.71 | F p → V d 34%, F p → F p 28% and F p → Pb s 18% |
| 10.22 | 2.48 | F p → V d 61% and F p → F p 21% |
| 13.48 | 1.84 | F p → Dy d 61%, F p → F p 13% and F p → Pb p 9% |

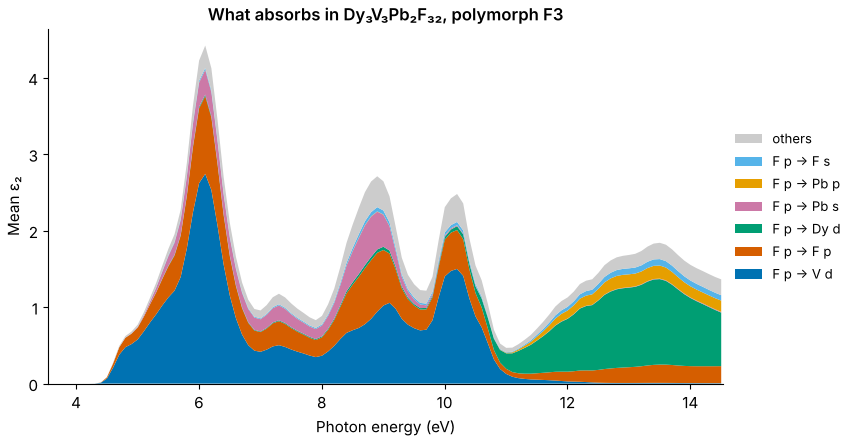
The mean ε₂, moved up by 1.45 eV to HSE06's gap, smoothed by 0.1 eV and split by the shells on which its transitions start and end. The shares are those at the coarser mesh's points, by the states' weights in the atoms' spheres.

#### Energy loss and films

A fast electron loses energy in proportion to −Im(1/ε), which peaks at a plasmon, where ε₁ passes through zero. A peak at which ε₁ stays far from zero comes from transitions between bands, and the main plasmon can lie above the range shown. Local fields, which are left out, move such peaks, and transitions above 30 eV count here only by their static part.

A free-standing film of thickness d passes the share |(1 − r²) e^(iδ) / (1 − r² e^(2iδ))|² of the light, with r = (√ε − 1)/(√ε + 1) and δ = 2π √ε d/λ. The table gives it in %, for the mean permittivity.

| Wavelength (nm) | 50 nm | 200 nm | 1000 nm |
| --- | --- | --- | --- |
| 193 | 4.8 | 0.0 | 0.0 |
| 248 | 55.8 | 13.3 | 0.0 |
| 355 | 73.8 | 99.9 | 97.6 |
| 405 | 76.4 | 82.5 | 75.4 |
| 486 | 80.6 | 78.6 | 99.7 |
| 589 | 85.0 | 95.1 | 83.3 |
| 656 | 87.2 | 99.9 | 98.1 |
| 1064 | 94.4 | 80.9 | 97.3 |
| 1550 | 97.2 | 79.7 | 96.3 |
| 2500 | 98.9 | 87.4 | 84.3 |

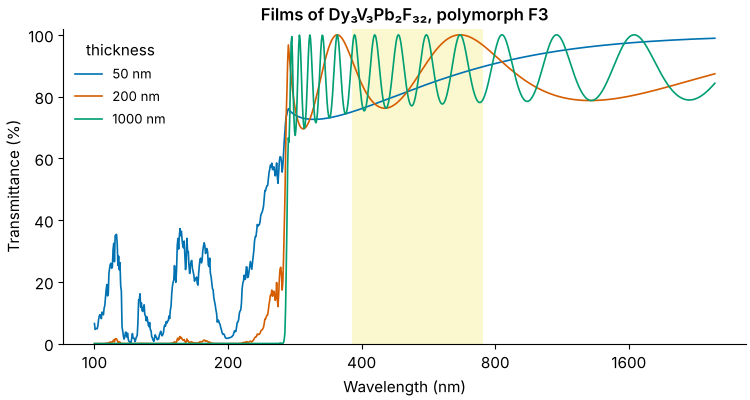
The transmittance of free-standing films of fine grains, with their interference fringes, moved up by 1.45 eV to HSE06's gap. Yellow marks the visible range.

#### Refractive index

Under the gap the principal indices are the roots of the tensor's eigenvalues, and the birefringence is the greatest less the least. The lattice's part, which lowers the index in the infrared, is left out.

| Wavelength (nm) | Least | Middle | Greatest | Mean | Birefringence |
| --- | --- | --- | --- | --- | --- |
| 355 | 1.740 | 1.760 | 1.780 | 1.760 | 0.040 |
| 405 | 1.706 | 1.724 | 1.741 | 1.724 | 0.036 |
| 486 | 1.677 | 1.695 | 1.710 | 1.694 | 0.032 |
| 589 | 1.660 | 1.676 | 1.690 | 1.675 | 0.030 |
| 656 | 1.653 | 1.669 | 1.682 | 1.668 | 0.029 |
| 1064 | 1.636 | 1.652 | 1.664 | 1.651 | 0.028 |
| 1550 | 1.631 | 1.647 | 1.658 | 1.645 | 0.027 |
| 2500 | 1.629 | 1.644 | 1.655 | 1.643 | 0.027 |
| 5000 | 1.627 | 1.643 | 1.654 | 1.641 | 0.027 |

The Abbe number is (n₅₈₉ − 1)/(n₄₈₆ − n₆₅₆) = 0.6751/0.02605 = 26. Infrared phonons and excitons, which are missing, would both lower it.

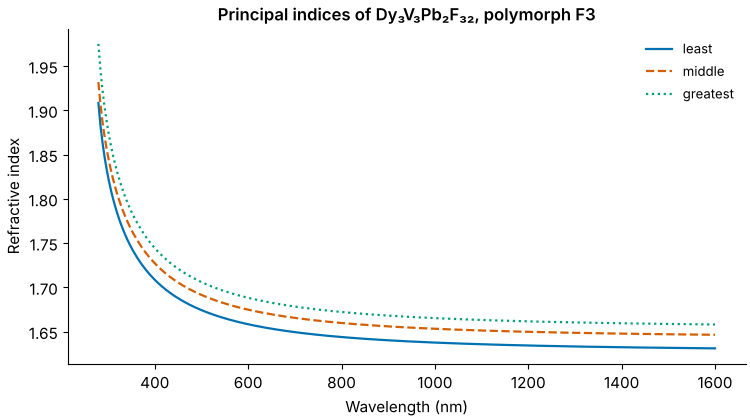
The three principal refractive indices where the crystal doesn't absorb by direct transitions, moved up by 1.45 eV to HSE06's gap. The lattice's part is left out.

Up to 3.41 eV the mean permittivity fits Sellmeier's form n² = 1.8253 + 0.8674 λ²/(λ² − 0.04000), with λ in µm, and misses by 2.3e-04 as a root mean square. From it come the group index, n − λ dn/dλ, and the dispersion of the group velocity, λ³/(2πc²) d²n/dλ². The lattice's part, which turns the dispersion negative in the infrared, is left out.

| Wavelength (nm) | Index | Group index | Dispersion (fs²/mm) |
| --- | --- | --- | --- |
| 405 | 1.724 | 1.939 | 641 |
| 486 | 1.694 | 1.820 | 405 |
| 589 | 1.675 | 1.751 | 277 |
| 656 | 1.668 | 1.727 | 230 |
| 1064 | 1.651 | 1.671 | 118 |
| 1550 | 1.645 | 1.654 | 76 |
| 2500 | 1.643 | 1.646 | 46 |

#### Excitons

The gap is indirect, so this is the exciton between the two band edges, and not the one that light makes directly. The band structure's run gave the edges' curvatures along x, y and z, as inverse masses in units of the free electron's: 0.047, 0.068, 0.005 for holes and 0.094, 0.031, 0.010 for electrons. Their means are 0.040 and 0.045, so the reduced mass is μ = 1/(0.040 + 0.045) = 11.765. With the electronic permittivity ε = 2.69, the hydrogen model binds an exciton by 13.606 eV × μ/ε² = 22081 meV, at a radius of 0.529 Å × ε/μ = 0.1 Å. That radius is under 8 Å, the least at which the model is trusted here, so the number only says that the exciton is tightly bound.

#### Error bars

Each value was found again from the coarser mesh's spectrum, and with the gap raised by its own error bar. Its error bar is the root of the sum of the two changes' squares. That covers the sampling of the Brillouin zone alone. The last column has each value with r²SCAN+rVV10's own gap, and so shows how much it hangs on the functional. Neither covers excitons, local fields or the lattice's motion.

|  | Finer mesh | Coarser mesh | Gap raised by its error bar | ± | With no shift |
| --- | --- | --- | --- | --- | --- |
| Mean electronic permittivity after the shift | 2.692 | 2.685 | 2.692 | 0.007 | 3.008 |
| Least principal permittivity | 2.647 | 2.638 | 2.647 | 0.009 | 2.948 |
| Greatest principal permittivity | 2.734 | 2.726 | 2.734 | 0.008 | 3.065 |
| Mean index at 589 nm | 1.6751 | 1.6726 | 1.6750 | 0.0024 | 1.8121 |
| Birefringence at 589 nm without local fields | 0.0300 | 0.0303 | 0.0300 | 0.0003 | 0.0433 |
| Abbe number | 25.9 | 26.0 | 25.9 | 0.1 | 11.2 |
| Energy at which absorption first reaches 1 per µm (eV) | 4.576 | 4.574 | 4.577 | 0.002 | 3.141 |
| Absorption 0.5 eV above the least direct gap (1/µm) | 10.44 | 9.28 | 10.44 | 1.15 | 7.33 |
| Absorption 1 eV above the least direct gap (1/µm) | 23.87 | 25.08 | 23.87 | 1.20 | 17.41 |
| Reflectance at 589 nm (%) | 6.37 | 6.33 | 6.37 | 0.03 | 8.34 |

The error bar of HSE06's gaps is the 0.0004 eV between its two meshes, and covers the mesh alone.

#### Limits

The shift rests on HSE06. Another hybrid can give another gap, which the error bars don't cover.

The exciton's radius is too small for the hydrogen model, so its binding is only a rough size.

Local fields differ between the axes, so they can change the birefringence by far more than its error bar here. A self-consistent response to a field includes them, and this spectrum doesn't.



Further known sources of error: the limited number of empty bands.

## Carrier masses of Dy3V3Pb2F32 (F3)

The bands are VASP's, in r²SCAN, with a Hubbard U where the polymorph has one.

The values are those of state F3-1, which stands for the polymorph.

### The bands

The cell, in Å, is the one relaxed in r²SCAN+rVV10, with 40 atoms. Tensors below are in its Cartesian frame, directions in square brackets are the nearest short multiples of its vectors, within 8°, and k-points are fractions of its reciprocal vectors.

```
    5.4574     0.0011    -0.0008
   -2.3160     7.0511    -0.0009
   -2.3881    -2.3794    13.6149
```

The density was found in r²SCAN without spin–orbit coupling, in VASP, with plane waves to 500 eV on a 5×4×2 mesh. rVV10, which serves the forces, is left out.

VASP printed these iterations, with the energy, its change and the residuals:

```
       N       E                     dE             d eps       ncg     rms          rms(c)
DAV:   1    -0.482559749873E+03   -0.48256E+03   -0.65362E+00 14610   0.210E+01    0.590E+00
DAV:   2    -0.482509590936E+03    0.50159E-01   -0.17457E+00 16040   0.193E+01    0.517E+00
DAV:   3    -0.482202024302E+03    0.30757E+00   -0.39727E-01 15870   0.113E+01    0.176E+00
DAV:   4    -0.482184472534E+03    0.17552E-01   -0.81925E-02 16620   0.240E+00    0.852E-01
DAV:   5    -0.482185950797E+03   -0.14783E-02   -0.12011E-02 15930   0.980E-01    0.354E-01
DAV:   6    -0.482186169000E+03   -0.21820E-03   -0.29684E-03 15770   0.745E-01    0.191E-01
DAV:   7    -0.482185621644E+03    0.54736E-03   -0.58169E-04 11200   0.414E-01    0.448E-02
DAV:   8    -0.482185618185E+03    0.34595E-05   -0.11329E-04  7210   0.121E-01    0.242E-02
DAV:   9    -0.482185602534E+03    0.15650E-04   -0.57354E-05  5780   0.963E-02    0.715E-03
DAV:  10    -0.482185598075E+03    0.44590E-05   -0.45518E-05  5720   0.718E-02
   1 F= -.48218560E+03 E0= -.48218560E+03  d E =-.261938E-28
```

Transport needs the bands' slopes within a few kT of each edge, which a uniform mesh smooths over where a valley is narrow. So the levels were found on an 8×6×4 mesh. No band bends sharply enough near an edge to need a finer spacing there. The mesh has 100 distinct k-points. 37 valence and 10 conduction bands come within 1.2 eV of the edges, and BoltzTraP2 fitted each by a Fourier series that reaches 101 Å in real space. The density, the levels and the fit took 1459 s on 60 CPUs (Intel Xeon).

These are the levels in eV that VASP returned at those k-points, beginning with the nearest to either edge. V1 is the highest valence level and C1 the lowest conduction level.

| k | V3 | V2 | V1 | C1 | C2 | C3 |
| --- | --- | --- | --- | --- | --- | --- |
| (0, 0.5, 0.5) | −2.0777 | −2.0596 | −2.0344 | 1.0486 | 1.1026 | 1.1224 |
| (0, 0.5, 0.25) | −2.0794 | −2.0607 | −2.0329 | 1.0490 | 1.1037 | 1.1206 |
| (0.125, −0.333, 0.5) | −2.0971 | −2.0699 | −2.0245 | 1.0632 | 1.1110 | 1.1225 |
| (0.125, −0.333, −0.25) | −2.0965 | −2.0713 | −2.0246 | 1.0636 | 1.1107 | 1.1228 |
| (0, 0.5, 0) | −2.0806 | −2.0616 | −2.0315 | 1.0495 | 1.1053 | 1.1184 |
| (0, 0.333, 0.5) | −2.0842 | −2.0607 | −2.0314 | 1.0512 | 1.1049 | 1.1180 |
| (0, 0.333, −0.25) | −2.0828 | −2.0595 | −2.0350 | 1.0514 | 1.1042 | 1.1185 |
| (0, 0.333, 0.25) | −2.0842 | −2.0611 | −2.0293 | 1.0519 | 1.1065 | 1.1160 |
| (0.125, −0.333, 0) | −2.0972 | −2.0710 | −2.0271 | 1.0630 | 1.1101 | 1.1232 |
| (0.125, −0.333, 0.25) | −2.0976 | −2.0695 | −2.0271 | 1.0627 | 1.1104 | 1.1230 |
| (0, 0.333, 0) | −2.0828 | −2.0600 | −2.0327 | 1.0521 | 1.1057 | 1.1168 |
| (0.125, 0.5, −0.25) | −2.0815 | −2.0700 | −2.0282 | 1.0577 | 1.1116 | 1.1228 |
| (0.125, 0.5, 0) | −2.0825 | −2.0697 | −2.0286 | 1.0572 | 1.1104 | 1.1237 |
| (0.125, 0.333, 0.5) | −2.0712 | −2.0555 | −2.0407 | 1.0546 | 1.1089 | 1.1215 |
| (0.125, 0.5, 0.5) | −2.0813 | −2.0679 | −2.0298 | 1.0570 | 1.1100 | 1.1249 |
| (0.25, 0.5, −0.25) | −2.0967 | −2.0736 | −2.0298 | 1.0728 | 1.1257 | 1.1349 |
| (0.125, 0.333, 0.25) | −2.0737 | −2.0576 | −2.0375 | 1.0547 | 1.1097 | 1.1202 |
| (0.25, 0.5, 0) | −2.0973 | −2.0716 | −2.0302 | 1.0718 | 1.1255 | 1.1350 |
| (0.125, 0.333, −0.25) | −2.0723 | −2.0540 | −2.0400 | 1.0554 | 1.1102 | 1.1201 |
| (0.125, 0.5, 0.25) | −2.0818 | −2.0676 | −2.0306 | 1.0565 | 1.1091 | 1.1255 |
| (0.125, 0.333, 0) | −2.0744 | −2.0565 | −2.0365 | 1.0555 | 1.1114 | 1.1185 |
| (0.25, 0.5, 0.5) | −2.0947 | −2.0723 | −2.0310 | 1.0730 | 1.1252 | 1.1355 |
| (0.25, 0.5, 0.25) | −2.0955 | −2.0705 | −2.0316 | 1.0720 | 1.1251 | 1.1354 |
| (0, 0.167, −0.25) | −2.0928 | −2.0579 | −2.0382 | 1.0565 | 1.1002 | 1.1203 |
| (0, 0.167, 0.5) | −2.0960 | −2.0585 | −2.0342 | 1.0566 | 1.1002 | 1.1200 |
| (0, 0.167, 0) | −2.0910 | −2.0566 | −2.0376 | 1.0571 | 1.0999 | 1.1210 |
| (0, 0.167, 0.25) | −2.0940 | −2.0577 | −2.0335 | 1.0571 | 1.0999 | 1.1207 |
| (0.125, 0.167, 0.5) | −2.0875 | −2.0561 | −2.0386 | 1.0580 | 1.1048 | 1.1211 |
| (0.25, −0.333, −0.25) | −2.1069 | −2.0779 | −2.0335 | 1.0787 | 1.1194 | 1.1395 |
| (0.125, −0.167, 0.5) | −2.0995 | −2.0573 | −2.0336 | 1.0669 | 1.1026 | 1.1272 |
| (0.125, 0.167, −0.25) | −2.0840 | −2.0555 | −2.0390 | 1.0586 | 1.1048 | 1.1217 |
| (0.125, 0.167, 0.25) | −2.0875 | −2.0591 | −2.0364 | 1.0587 | 1.1049 | 1.1209 |
| (0.25, −0.333, 0) | −2.1087 | −2.0758 | −2.0342 | 1.0782 | 1.1195 | 1.1390 |
| (0.25, −0.333, 0.5) | −2.1081 | −2.0743 | −2.0343 | 1.0787 | 1.1193 | 1.1395 |
| (0, 0, 0.25) | −2.0828 | −2.0527 | −2.0454 | 1.0592 | 1.0955 | 1.1245 |
| (0, 0, 0.5) | −2.0832 | −2.0544 | −2.0443 | 1.0592 | 1.0952 | 1.1243 |
| (0, 0, 0) | −2.0824 | −2.0503 | −2.0472 | 1.0593 | 1.0958 | 1.1248 |
| (0.125, 0.167, 0) | −2.0843 | −2.0588 | −2.0365 | 1.0593 | 1.1049 | 1.1213 |
| (0.125, −0.167, −0.25) | −2.0993 | −2.0571 | −2.0348 | 1.0671 | 1.1028 | 1.1277 |
| (0.25, −0.333, 0.25) | −2.1098 | −2.0726 | −2.0352 | 1.0782 | 1.1194 | 1.1390 |
| (0.125, −0.167, 0.25) | −2.1003 | −2.0570 | −2.0365 | 1.0669 | 1.1029 | 1.1267 |
| (0.25, 0.333, −0.25) | −2.0926 | −2.0557 | −2.0373 | 1.0683 | 1.1227 | 1.1292 |
| (0.125, −0.167, 0) | −2.1000 | −2.0569 | −2.0379 | 1.0671 | 1.1032 | 1.1271 |
| (0.25, 0.333, 0) | −2.0930 | −2.0565 | −2.0380 | 1.0671 | 1.1227 | 1.1292 |
| (0.125, 0, 0.25) | −2.0988 | −2.0613 | −2.0382 | 1.0648 | 1.0990 | 1.1274 |
| (0.375, 0.5, −0.25) | −2.1103 | −2.0799 | −2.0382 | 1.0837 | 1.1313 | 1.1443 |
| (0.375, 0.5, 0) | −2.1105 | −2.0788 | −2.0384 | 1.0832 | 1.1314 | 1.1443 |
| (0.375, 0.5, 0.5) | −2.1082 | −2.0795 | −2.0390 | 1.0842 | 1.1311 | 1.1435 |
| (0.375, 0.5, 0.25) | −2.1084 | −2.0786 | −2.0392 | 1.0837 | 1.1312 | 1.1435 |
| (0.125, 0, 0.5) | −2.0991 | −2.0578 | −2.0395 | 1.0641 | 1.0992 | 1.1273 |
| (0.125, 0, −0.25) | −2.0968 | −2.0561 | −2.0414 | 1.0641 | 1.0997 | 1.1275 |
| (0.125, 0, 0) | −2.0963 | −2.0604 | −2.0395 | 1.0648 | 1.0996 | 1.1275 |
| (0.25, 0.333, 0.5) | −2.0901 | −2.0539 | −2.0395 | 1.0679 | 1.1218 | 1.1300 |
| (0.25, 0.333, 0.25) | −2.0902 | −2.0549 | −2.0402 | 1.0667 | 1.1218 | 1.1300 |
| (0.375, 0.333, 0.5) | −2.1012 | −2.0650 | −2.0403 | 1.0794 | 1.1264 | 1.1423 |
| (0.375, 0.333, −0.25) | −2.1015 | −2.0669 | −2.0403 | 1.0787 | 1.1268 | 1.1429 |
| (0.25, 0.167, −0.25) | −2.1018 | −2.0520 | −2.0404 | 1.0689 | 1.1130 | 1.1301 |
| (0.375, 0.333, 0) | −2.1009 | −2.0672 | −2.0406 | 1.0778 | 1.1271 | 1.1431 |
| (0.375, 0.333, 0.25) | −2.1005 | −2.0654 | −2.0407 | 1.0785 | 1.1267 | 1.1425 |
| (0.25, 0.167, 0) | −2.1046 | −2.0541 | −2.0411 | 1.0685 | 1.1131 | 1.1296 |
| (0.25, 0.167, 0.5) | −2.1009 | −2.0511 | −2.0411 | 1.0678 | 1.1130 | 1.1301 |
| (0.25, 0.167, 0.25) | −2.1037 | −2.0528 | −2.0417 | 1.0675 | 1.1132 | 1.1295 |
| (0.25, 0, 0.5) | −2.1022 | −2.0647 | −2.0426 | 1.0727 | 1.1082 | 1.1361 |
| (0.25, 0, 0.25) | −2.1040 | −2.0676 | −2.0428 | 1.0734 | 1.1076 | 1.1361 |
| (0.5, 0.5, 0) | −2.1123 | −2.0854 | −2.0432 | 1.0875 | 1.1318 | 1.1431 |
| (0.375, 0.167, 0.25) | −2.1135 | −2.0565 | −2.0433 | 1.0757 | 1.1175 | 1.1418 |
| (0.375, 0.167, 0.5) | −2.1136 | −2.0561 | −2.0433 | 1.0768 | 1.1171 | 1.1417 |
| (0.25, 0, 0) | −2.1022 | −2.0691 | −2.0435 | 1.0743 | 1.1076 | 1.1361 |
| (0.25, 0, −0.25) | −2.1004 | −2.0659 | −2.0435 | 1.0736 | 1.1081 | 1.1361 |
| (0.375, 0.167, −0.25) | −2.1153 | −2.0584 | −2.0436 | 1.0766 | 1.1172 | 1.1422 |
| (0.5, 0.5, 0.25) | −2.1110 | −2.0851 | −2.0436 | 1.0878 | 1.1316 | 1.1432 |
| (0.375, 0.167, 0) | −2.1150 | −2.0586 | −2.0438 | 1.0756 | 1.1174 | 1.1423 |
| (0.5, 0.5, 0.5) | −2.1101 | −2.0849 | −2.0440 | 1.0881 | 1.1313 | 1.1433 |
| (0.5, 0, 0.25) | −2.1249 | −2.0665 | −2.0446 | 1.0796 | 1.1137 | 1.1455 |
| (0.5, 0, 0.5) | −2.1228 | −2.0677 | −2.0447 | 1.0800 | 1.1137 | 1.1450 |
| (0.5, 0, 0) | −2.1272 | −2.0653 | −2.0449 | 1.0790 | 1.1137 | 1.1460 |
| (0.375, 0, 0.5) | −2.1164 | −2.0630 | −2.0460 | 1.0782 | 1.1134 | 1.1446 |
| (0.375, 0, 0.25) | −2.1187 | −2.0622 | −2.0462 | 1.0778 | 1.1134 | 1.1448 |
| (0.375, 0, −0.25) | −2.1178 | −2.0643 | −2.0467 | 1.0790 | 1.1132 | 1.1449 |
| (0.375, −0.333, 0) | −2.1006 | −2.0850 | −2.0471 | 1.0862 | 1.1255 | 1.1484 |
| (0.5, 0.333, 0) | −2.0973 | −2.0814 | −2.0471 | 1.0854 | 1.1270 | 1.1446 |
| (0.375, 0, 0) | −2.1203 | −2.0636 | −2.0473 | 1.0785 | 1.1131 | 1.1450 |
| (0.375, −0.333, −0.25) | −2.0999 | −2.0860 | −2.0473 | 1.0865 | 1.1254 | 1.1486 |
| (0.5, 0.167, 0) | −2.1149 | −2.0676 | −2.0474 | 1.0811 | 1.1181 | 1.1462 |
| (0.5, 0.333, 0.25) | −2.0968 | −2.0801 | −2.0474 | 1.0859 | 1.1267 | 1.1445 |
| (0.5, 0.167, 0.25) | −2.1132 | −2.0672 | −2.0476 | 1.0818 | 1.1180 | 1.1457 |
| (0.5, 0.167, −0.25) | −2.1146 | −2.0682 | −2.0478 | 1.0812 | 1.1180 | 1.1460 |
| (0.25, −0.167, −0.25) | −2.0992 | −2.0667 | −2.0480 | 1.0790 | 1.1113 | 1.1408 |
| (0.5, 0.167, 0.5) | −2.1130 | −2.0677 | −2.0480 | 1.0819 | 1.1179 | 1.1454 |
| (0.25, −0.167, 0.5) | −2.1006 | −2.0626 | −2.0483 | 1.0785 | 1.1110 | 1.1409 |
| (0.25, −0.167, 0) | −2.0991 | −2.0678 | −2.0484 | 1.0794 | 1.1109 | 1.1406 |
| (0.25, −0.167, 0.25) | −2.1004 | −2.0637 | −2.0486 | 1.0790 | 1.1106 | 1.1407 |
| (0.5, 0.333, −0.25) | −2.0960 | −2.0814 | −2.0486 | 1.0853 | 1.1268 | 1.1447 |
| (0.5, 0.333, 0.5) | −2.0955 | −2.0799 | −2.0487 | 1.0859 | 1.1266 | 1.1445 |
| (0.375, −0.333, 0.25) | −2.1015 | −2.0824 | −2.0488 | 1.0860 | 1.1255 | 1.1479 |
| (0.375, −0.333, 0.5) | −2.1009 | −2.0835 | −2.0491 | 1.0863 | 1.1255 | 1.1479 |
| (0.375, −0.167, 0.25) | −2.1034 | −2.0729 | −2.0540 | 1.0829 | 1.1174 | 1.1496 |
| (0.375, −0.167, 0.5) | −2.1026 | −2.0729 | −2.0545 | 1.0829 | 1.1177 | 1.1493 |
| (0.375, −0.167, 0) | −2.1019 | −2.0737 | −2.0548 | 1.0838 | 1.1173 | 1.1500 |
| (0.375, −0.167, −0.25) | −2.1012 | −2.0739 | −2.0553 | 1.0837 | 1.1175 | 1.1496 |

BoltzTraP2 returned −2.0237 eV for the valence band's top and 1.0486 eV for the conduction band's bottom. Their difference is a gap of 3.072 eV, against 3.082 eV in the run that relaxed the cell, which had rVV10 and other settings. The gap is left as it is, with no hybrid's correction.

A series can swing between its points, so 40 further k-points beside the edges were calculated and kept out of the fit:

| k | V1 calculated | V1 fitted | C1 calculated | C1 fitted |
| --- | --- | --- | --- | --- |
| (0.004, 0.322, 0.239) | −2.0294 | −2.0295 | 1.0521 | 1.0521 |
| (−0.02, 0.325, 0.278) | −2.0278 | −2.0278 | 1.0531 | 1.0531 |
| (−0.012, 0.365, 0.179) | −2.0293 | −2.0292 | 1.0516 | 1.0517 |
| (−0.051, 0.392, 0.307) | −2.0269 | −2.0268 | 1.0532 | 1.0532 |
| (0.004, 0.322, 0.489) | −2.0312 | −2.0314 | 1.0514 | 1.0514 |
| (−0.02, 0.325, −0.472) | −2.0299 | −2.0299 | 1.0524 | 1.0524 |
| (−0.012, 0.365, 0.429) | −2.0301 | −2.0299 | 1.0510 | 1.0510 |
| (−0.051, 0.392, −0.443) | −2.0293 | −2.0291 | 1.0525 | 1.0525 |
| (0.004, 0.488, −0.011) | −2.0316 | −2.0315 | 1.0495 | 1.0495 |
| (−0.02, 0.491, 0.028) | −2.0313 | −2.0313 | 1.0497 | 1.0498 |
| (−0.012, −0.468, −0.071) | −2.0316 | −2.0316 | 1.0495 | 1.0495 |
| (−0.051, −0.441, 0.057) | −2.0325 | −2.0328 | 1.0506 | 1.0506 |
| (0.004, 0.488, 0.239) | −2.0326 | −2.0326 | 1.0491 | 1.0490 |
| (−0.02, 0.491, 0.278) | −2.0324 | −2.0324 | 1.0493 | 1.0493 |
| (−0.012, −0.468, 0.179) | −2.0330 | −2.0331 | 1.0493 | 1.0493 |
| (−0.051, −0.441, 0.307) | −2.0348 | −2.0352 | 1.0500 | 1.0501 |
| (0.004, 0.488, 0.489) | −2.0345 | −2.0344 | 1.0486 | 1.0486 |
| (−0.02, 0.491, −0.472) | −2.0341 | −2.0341 | 1.0489 | 1.0489 |
| (−0.012, −0.468, 0.429) | −2.0346 | −2.0347 | 1.0487 | 1.0487 |
| (−0.051, −0.441, −0.443) | −2.0352 | −2.0352 | 1.0496 | 1.0496 |
| (0.129, 0.488, −0.011) | −2.0290 | −2.0290 | 1.0573 | 1.0573 |
| (0.105, 0.491, 0.028) | −2.0297 | −2.0297 | 1.0549 | 1.0549 |
| (0.113, −0.468, −0.071) | −2.0272 | −2.0272 | 1.0571 | 1.0570 |
| (0.074, −0.441, 0.057) | −2.0294 | −2.0292 | 1.0536 | 1.0536 |
| (0.129, −0.345, −0.011) | −2.0267 | −2.0266 | 1.0631 | 1.0630 |
| (0.105, −0.342, 0.028) | −2.0276 | −2.0275 | 1.0602 | 1.0602 |
| (0.113, −0.302, −0.071) | −2.0276 | −2.0276 | 1.0629 | 1.0628 |
| (0.074, −0.274, 0.057) | −2.0309 | −2.0310 | 1.0590 | 1.0591 |
| (0.129, −0.345, 0.239) | −2.0269 | −2.0269 | 1.0627 | 1.0627 |
| (0.105, −0.342, 0.278) | −2.0273 | −2.0272 | 1.0599 | 1.0599 |
| (0.113, −0.302, 0.179) | −2.0285 | −2.0288 | 1.0624 | 1.0624 |
| (0.074, −0.274, 0.307) | −2.0292 | −2.0296 | 1.0587 | 1.0587 |
| (0.129, −0.345, 0.489) | −2.0245 | −2.0245 | 1.0633 | 1.0632 |
| (0.105, −0.342, −0.472) | −2.0243 | −2.0243 | 1.0605 | 1.0604 |
| (0.113, −0.302, 0.429) | −2.0256 | −2.0259 | 1.0626 | 1.0626 |
| (0.074, −0.274, −0.443) | −2.0256 | −2.0260 | 1.0592 | 1.0592 |
| (0.129, −0.345, −0.261) | −2.0243 | −2.0243 | 1.0637 | 1.0636 |
| (0.105, −0.342, −0.222) | −2.0248 | −2.0247 | 1.0608 | 1.0608 |
| (0.113, −0.302, −0.321) | −2.0247 | −2.0249 | 1.0632 | 1.0631 |
| (0.074, −0.274, −0.193) | −2.0271 | −2.0273 | 1.0596 | 1.0595 |

Over all the bands, weighted by how near each level is to its edge, the root mean square miss is 0.8 meV. The series overshoots the calculated edges by 1 meV at most.

### Valleys and band edges

A valley is a minimum of a band's distance from the gap. Minima with a barrier of under 15 meV between them count as one valley, which is placed at a point of symmetry if it holds one, and its depth is that of its lowest point. These lie within 0.3 eV of their edge. Copies are those that symmetry makes, less any that are joined in that way, and more copies or bands hold more carriers at the same energy.

| Carriers | k | Depth (eV) | Copies | Bands |
| --- | --- | --- | --- | --- |
| holes | (0, 0.5, 0) | 0.000 | 1 | 1 |
| holes | (0, 0, 0) | 0.025 | 1 | 1 |
| holes | (0, 0.5, 0.5) | 0.047 | 1 | 1 |
| holes | (0, 0.5, 0) | 0.070 | 1 | 1 |
| holes | (0, 0, 0.5) | 0.115 | 1 | 1 |
| holes | (−0.111, 0.233, −0.028) | 0.154 | 2 | 1 |
| holes | (0, 0, 0) | 0.199 | 1 | 1 |
| holes | (0, 0, 0.5) | 0.222 | 1 | 1 |
| holes | (0.5, 0, 0) | 0.242 | 1 | 1 |
| holes | (0, 0, 0.5) | 0.275 | 1 | 1 |
| electrons | (0, 0.5, 0.5) | 0.000 | 1 | 1 |
| electrons | (0, 0, 0.5) | 0.047 | 1 | 1 |
| electrons | (0, 0.5, 0) | 0.067 | 1 | 1 |
| electrons | (0, 0, 0) | 0.100 | 1 | 1 |
| electrons | (0, 0.5, 0) | 0.125 | 1 | 1 |
| electrons | (0.5, 0, 0) | 0.232 | 1 | 1 |

The highest valence band is 0.03 eV wide among the calculated points, and the lowest conduction band 0.04 eV.

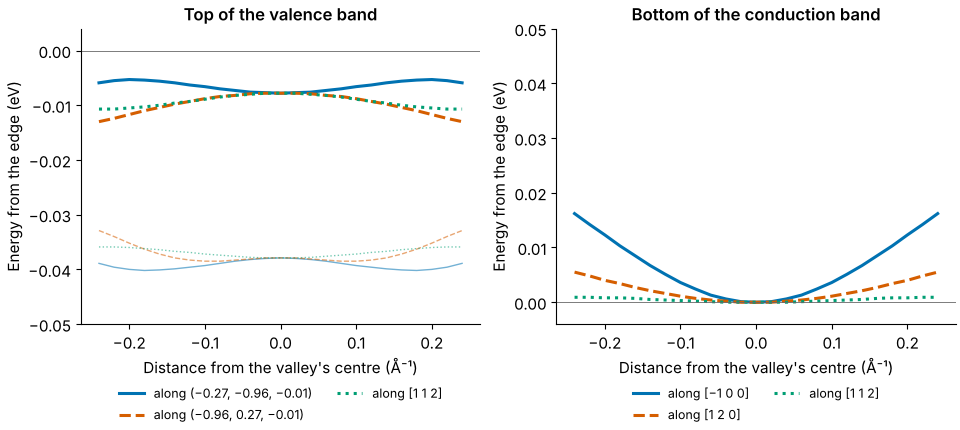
The interpolated bands of Dy3V3Pb2F32 (F3) near each edge, in r²SCAN, along the three principal axes of that side's conductivity. Thick lines are the band at the edge, and thin ones any of the next three that come into view. The two panels have their own scales.

The band at the holes' edge, in eV from that edge, through k = (0, 0.5, 0):

| Distance (Å⁻¹) | Along (−0.27, −0.96, −0.01) | Along (−0.96, 0.27, −0.01) | Along [1 1 2] |
| --- | --- | --- | --- |
| −0.24 | −0.0059 | −0.0130 | −0.0107 |
| −0.22 | −0.0055 | −0.0124 | −0.0107 |
| −0.20 | −0.0053 | −0.0117 | −0.0105 |
| −0.18 | −0.0054 | −0.0110 | −0.0103 |
| −0.16 | −0.0056 | −0.0104 | −0.0100 |
| −0.14 | −0.0059 | −0.0098 | −0.0096 |
| −0.12 | −0.0063 | −0.0093 | −0.0093 |
| −0.10 | −0.0066 | −0.0088 | −0.0089 |
| −0.08 | −0.0070 | −0.0084 | −0.0085 |
| −0.06 | −0.0073 | −0.0082 | −0.0082 |
| −0.04 | −0.0076 | −0.0079 | −0.0080 |
| −0.02 | −0.0077 | −0.0078 | −0.0078 |
| 0.00 | −0.0078 | −0.0078 | −0.0078 |
| 0.02 | −0.0077 | −0.0078 | −0.0078 |
| 0.04 | −0.0076 | −0.0079 | −0.0080 |
| 0.06 | −0.0073 | −0.0082 | −0.0082 |
| 0.08 | −0.0070 | −0.0084 | −0.0085 |
| 0.10 | −0.0066 | −0.0088 | −0.0089 |
| 0.12 | −0.0063 | −0.0093 | −0.0093 |
| 0.14 | −0.0059 | −0.0098 | −0.0096 |
| 0.16 | −0.0056 | −0.0104 | −0.0100 |
| 0.18 | −0.0054 | −0.0110 | −0.0103 |
| 0.20 | −0.0053 | −0.0117 | −0.0105 |
| 0.22 | −0.0055 | −0.0124 | −0.0107 |
| 0.24 | −0.0059 | −0.0130 | −0.0107 |

Its rise is its mean move away from the gap at ±0.04 Å⁻¹, and a parabola has m/mₑ = 3.81 eV Å² × k² over that rise. These masses are the fitted series' at this one point, and the next section's average over all the warm carriers.

| Along | Rise (meV) | Mass (mₑ) |
| --- | --- | --- |
| (−0.27, −0.96, −0.01) | −0.20 | flat |
| (−0.96, 0.27, −0.01) | 0.10 | flat |
| [1 1 2] | 0.20 | flat |

The band at the electrons' edge, in eV from that edge, through k = (0, 0.5, 0.5):

| Distance (Å⁻¹) | Along [−1 0 0] | Along [1 2 0] | Along [1 1 2] |
| --- | --- | --- | --- |
| −0.24 | 0.0162 | 0.0055 | 0.0009 |
| −0.22 | 0.0142 | 0.0048 | 0.0009 |
| −0.20 | 0.0123 | 0.0040 | 0.0008 |
| −0.18 | 0.0103 | 0.0034 | 0.0008 |
| −0.16 | 0.0085 | 0.0027 | 0.0007 |
| −0.14 | 0.0067 | 0.0021 | 0.0005 |
| −0.12 | 0.0051 | 0.0016 | 0.0004 |
| −0.10 | 0.0036 | 0.0011 | 0.0003 |
| −0.08 | 0.0024 | 0.0007 | 0.0002 |
| −0.06 | 0.0013 | 0.0004 | 0.0001 |
| −0.04 | 0.0006 | 0.0002 | 0.0000 |
| −0.02 | 0.0001 | 0.0000 | 0.0000 |
| 0.00 | 0.0000 | 0.0000 | 0.0000 |
| 0.02 | 0.0001 | 0.0000 | 0.0000 |
| 0.04 | 0.0006 | 0.0002 | 0.0000 |
| 0.06 | 0.0013 | 0.0004 | 0.0001 |
| 0.08 | 0.0024 | 0.0007 | 0.0002 |
| 0.10 | 0.0036 | 0.0011 | 0.0003 |
| 0.12 | 0.0051 | 0.0016 | 0.0004 |
| 0.14 | 0.0067 | 0.0021 | 0.0005 |
| 0.16 | 0.0085 | 0.0027 | 0.0007 |
| 0.18 | 0.0103 | 0.0034 | 0.0008 |
| 0.20 | 0.0123 | 0.0040 | 0.0008 |
| 0.22 | 0.0142 | 0.0048 | 0.0009 |
| 0.24 | 0.0162 | 0.0055 | 0.0009 |

Its rises and masses are found in the same way. A rise that is smaller than the fit's miss gives only a rough mass.

| Along | Rise (meV) | Mass (mₑ) |
| --- | --- | --- |
| [−1 0 0] | 0.60 | 10 |
| [1 2 0] | 0.20 | flat |
| [1 1 2] | 0.00 | flat |

### Effective masses

The mass that counts for conduction averages over every valley and band that the carriers occupy. With one time τ between collisions, σ = ne²τ/m, so the calculated σ/τ and n give the tensor 1/m without any knowledge of τ.

For holes at 300 K, BoltzTraP2 returned these densities and conductivities, with σ/τ in 10¹⁶ S/(m s):

| Fermi level into the band (eV) | Holes per cm³ | xx | xy | xz | yy | yz | zz |
| --- | --- | --- | --- | --- | --- | --- | --- |
| −0.320 | 1.35×10¹⁶ | 0.0005 | 0.0000 | 0.0000 | 0.0006 | 0.0000 | 0.0000 |
| −0.300 | 2.94×10¹⁶ | 0.0010 | 0.0001 | 0.0000 | 0.0012 | 0.0000 | 0.0001 |
| −0.280 | 6.37×10¹⁶ | 0.0022 | 0.0001 | 0.0000 | 0.0027 | 0.0000 | 0.0002 |
| −0.260 | 1.38×10¹⁷ | 0.0049 | 0.0003 | 0.0001 | 0.0058 | 0.0000 | 0.0004 |
| −0.240 | 2.99×10¹⁷ | 0.0105 | 0.0006 | 0.0002 | 0.0125 | 0.0001 | 0.0009 |
| −0.220 | 6.49×10¹⁷ | 0.0228 | 0.0013 | 0.0003 | 0.0271 | 0.0001 | 0.0020 |
| −0.200 | 1.41×10¹⁸ | 0.0494 | 0.0028 | 0.0007 | 0.0587 | 0.0002 | 0.0044 |
| −0.180 | 3.05×10¹⁸ | 0.1072 | 0.0060 | 0.0015 | 0.1273 | 0.0005 | 0.0095 |
| −0.160 | 6.61×10¹⁸ | 0.2321 | 0.0131 | 0.0033 | 0.2757 | 0.0011 | 0.0206 |
| −0.140 | 1.43×10¹⁹ | 0.5023 | 0.0283 | 0.0072 | 0.5966 | 0.0024 | 0.0445 |
| −0.120 | 3.09×10¹⁹ | 1.0853 | 0.0611 | 0.0155 | 1.2883 | 0.0051 | 0.0961 |
| −0.100 | 6.67×10¹⁹ | 2.3357 | 0.1312 | 0.0332 | 2.7702 | 0.0108 | 0.2060 |

Between those rows, the 1.0×10¹⁷ holes per cm³ of a net doping of 10¹⁷ have this σ/τ, in the same unit:

```
    0.003513     0.000198     0.000050
    0.000198     0.004173     0.000017
    0.000050     0.000017     0.000311
```

Dividing by ne²/mₑ = 0.2818, also in that unit, gives 1/m in 1/mₑ:

```
    0.01247     0.00070     0.00018
    0.00070     0.01481     0.00006
    0.00018     0.00006     0.00110
```

Its principal masses are over 30 along (0.27, 0.96, 0.01), over 30 along (0.96, −0.27, 0.01) and over 30 along [1 1 2]. The conductivity mass of grains side by side is their harmonic mean, 106 mₑ, which says only that the band is flat and its carriers are localised. The Fermi level lies 0.268 eV from the edge, inside the gap, where one parabolic band of free electrons would hold 7.79×10¹⁴ per cm³. The density-of-states mass is therefore (1.00×10¹⁷/7.79×10¹⁴)^(2/3) = 25.4 mₑ.

With four different tenths of the k-points left out of the fit, though never the two at the edges, the conductivity mass is 107.4, 106.8, 108.2 and 107.2. Its largest change, 2.5 mₑ, is taken as the error from the sampling.

For electrons at 300 K, BoltzTraP2 returned these densities and conductivities, with σ/τ in 10¹⁶ S/(m s):

| Fermi level into the band (eV) | Electrons per cm³ | xx | xy | xz | yy | yz | zz |
| --- | --- | --- | --- | --- | --- | --- | --- |
| −0.310 | 1.43×10¹⁶ | 0.0007 | 0.0000 | 0.0000 | 0.0002 | 0.0000 | 0.0000 |
| −0.290 | 3.09×10¹⁶ | 0.0016 | 0.0001 | 0.0000 | 0.0004 | 0.0000 | 0.0000 |
| −0.270 | 6.71×10¹⁶ | 0.0035 | 0.0002 | 0.0000 | 0.0008 | 0.0000 | 0.0000 |
| −0.250 | 1.45×10¹⁷ | 0.0075 | 0.0004 | 0.0000 | 0.0018 | 0.0000 | 0.0001 |
| −0.230 | 3.15×10¹⁷ | 0.0163 | 0.0008 | 0.0000 | 0.0039 | 0.0000 | 0.0001 |
| −0.210 | 6.83×10¹⁷ | 0.0353 | 0.0018 | 0.0001 | 0.0085 | 0.0000 | 0.0003 |
| −0.190 | 1.48×10¹⁸ | 0.0764 | 0.0039 | 0.0002 | 0.0184 | 0.0001 | 0.0007 |
| −0.170 | 3.21×10¹⁸ | 0.1656 | 0.0084 | 0.0004 | 0.0398 | 0.0002 | 0.0014 |
| −0.150 | 6.95×10¹⁸ | 0.3583 | 0.0183 | 0.0008 | 0.0861 | 0.0005 | 0.0031 |
| −0.130 | 1.50×10¹⁹ | 0.7743 | 0.0394 | 0.0017 | 0.1860 | 0.0011 | 0.0067 |
| −0.110 | 3.25×10¹⁹ | 1.6668 | 0.0844 | 0.0036 | 0.4008 | 0.0023 | 0.0144 |
| −0.090 | 7.00×10¹⁹ | 3.5601 | 0.1784 | 0.0076 | 0.8575 | 0.0049 | 0.0308 |

Between those rows, the 1.0×10¹⁷ electrons per cm³ of a net doping of 10¹⁷ have this σ/τ, in the same unit:

```
    0.005163     0.000264     0.000011
    0.000264     0.001239     0.000007
    0.000011     0.000007     0.000045
```

Dividing by ne²/mₑ = 0.2818, also in that unit, gives 1/m in 1/mₑ:

```
    0.01832     0.00094     0.00004
    0.00094     0.00440     0.00003
    0.00004     0.00003     0.00016
```

Its principal masses are over 30 along [1 0 0], over 30 along [1 2 0] and over 30 along [1 1 2]. The conductivity mass of grains side by side is their harmonic mean, 131 mₑ, which says only that the band is flat and its carriers are localised. The Fermi level lies 0.260 eV from the edge, inside the gap, where one parabolic band of free electrons would hold 1.09×10¹⁵ per cm³. The density-of-states mass is therefore (1.00×10¹⁷/1.09×10¹⁵)^(2/3) = 20.4 mₑ.

With four different tenths of the k-points left out of the fit, though never the two at the edges, the conductivity mass is 131.2, 131.2, 131.4 and 131.2. Its largest change, 0.23 mₑ, is taken as the error from the sampling. BoltzTraP2's four fits and sums, for both carriers, took 40 s on 4 CPUs (Intel Xeon @ 2.80GHz).

Hotter carriers reach further from the edge, where a band is no longer a parabola and other valleys begin:

| Carriers | T (K) | Lightest | Middle | Heaviest | Conductivity mass | Density-of-states mass |
| --- | --- | --- | --- | --- | --- | --- |
| holes | 300 | over 30 | over 30 | over 30 | over 30 | 25.4 |
| holes | 600 | over 30 | over 30 | over 30 | over 30 | 19.9 |
| holes | 900 | over 30 | over 30 | over 30 | over 30 | 17.0 |
| electrons | 300 | over 30 | over 30 | over 30 | over 30 | 20.4 |
| electrons | 600 | over 30 | over 30 | over 30 | over 30 | 17.2 |
| electrons | 900 | over 30 | over 30 | over 30 | over 30 | 14.8 |

### The undoped crystal

A band holds carriers as N = 2(m kT/2πħ²)^(3/2) levels at its edge would, with m the density-of-states mass above. Heat then excites nᵢ = √(N_c N_v) exp(−E_g/2kT) of each kind. The gap is 3.072 eV, as these bands have it, with no hybrid's correction, which may make nᵢ too high, and is kept at its value for atoms at rest.

| T (K) | N_c (per cm³) | N_v (per cm³) | E_g/2kT | nᵢ (per cm³) | Fermi level above the valence top (eV) |
| --- | --- | --- | --- | --- | --- |
| 300 | 2.30×10²¹ | 3.22×10²¹ | 59.42 | 4.25×10⁻⁵ | 1.540 |
| 600 | 5.06×10²¹ | 6.32×10²¹ | 29.71 | 7.07×10⁸ | 1.542 |
| 900 | 7.44×10²¹ | 9.13×10²¹ | 19.81 | 2.06×10¹³ | 1.544 |

### Limits

A mass's error bar is its largest change when a tenth of the k-points is left out of the fit. That covers the sampling alone, and not the functional or the model. The 4f electrons are held in the core, so their levels and moments, which may trap or scatter carriers, are left out. No Boltzmann mobility is given for holes. The holes' conductivity mass is over 3 electron masses, so they would go only about an atomic spacing between collisions, and band transport doesn't describe them. No Boltzmann mobility is given for electrons. The electrons' conductivity mass is over 3 electron masses, so they would go only about an atomic spacing between collisions, and band transport doesn't describe them. Whether the crystal can be doped is a question for its defects.

## Thermoelectric transport in Dy3V3Pb2F32 (F3)

The bands are VASP's, in r²SCAN, with a Hubbard U where the polymorph has one.

The values are those of state F3-1, which stands for the polymorph. The bands, and any rates of scattering, are those of the calculation of the carriers.

### From the bands alone

The Seebeck coefficient S is the mean entropy that a carrier takes with it, over its charge. It depends on how the time between collisions changes with energy, and not on its size, so with few carriers, all of one kind, the bands nearly settle it. Rigid bands are filled to each doping. Two simple models show how much it hangs on the scattering: one time for all carriers, and a rate in proportion to the density of states, as sound waves give. σ/τ is the conductivity for each second of that one time. A mean S is tr(σS)/tr σ, in which each direction counts by its conductivity, so off-diagonal terms can put it outside the three entries shown. The second model's rate can turn the sign of S, which is that model's doing and no prediction. Where heat excites about as many carriers as the doping gives, electrons and holes cancel in S, which then hangs on the gap and on the ratio of their times.

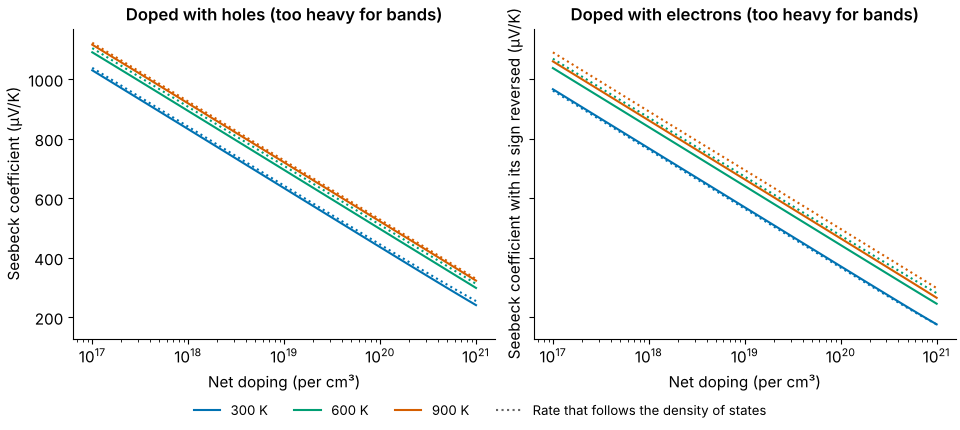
The Seebeck coefficient of Dy3V3Pb2F32 (F3) from its bands alone, for grains side by side. Solid lines give every carrier the same time between collisions, and dotted ones a rate of scattering in proportion to the density of states. Where the carriers are too heavy for bands, the values are only formal.

With holes, which are too heavy for band transport, so that these are formal values, BoltzTraP2's sums give the following, with S in μV/K:

| T (K) | Net doping per cm³ | Fermi level into the band (eV) | S xx | S yy | S zz | Mean S | Mean S in the second model | σ/τ (S/(m s)) |
| --- | --- | --- | --- | --- | --- | --- | --- | --- |
| 300 | 10¹⁷ | −0.268 | +1049 | +1018 | +986 | +1030 | +1038 | 2.67×10¹³ |
| 300 | 3×10¹⁷ | −0.240 | +954 | +923 | +893 | +936 | +944 | 8.00×10¹³ |
| 300 | 10¹⁸ | −0.209 | +851 | +820 | +789 | +832 | +840 | 2.67×10¹⁴ |
| 300 | 3×10¹⁸ | −0.180 | +756 | +725 | +695 | +737 | +746 | 8.00×10¹⁴ |
| 300 | 10¹⁹ | −0.149 | +652 | +621 | +591 | +634 | +642 | 2.67×10¹⁵ |
| 300 | 3×10¹⁹ | −0.121 | +558 | +527 | +496 | +539 | +548 | 7.98×10¹⁵ |
| 300 | 10²⁰ | −0.089 | +454 | +423 | +393 | +436 | +445 | 2.65×10¹⁶ |
| 300 | 3×10²⁰ | −0.060 | +361 | +329 | +298 | +342 | +352 | 7.82×10¹⁶ |
| 300 | 10²¹ | −0.026 | +262 | +226 | +197 | +241 | +254 | 2.48×10¹⁷ |
| 600 | 10¹⁷ | −0.572 | +1105 | +1073 | +1092 | +1090 | +1104 | 2.08×10¹³ |
| 600 | 3×10¹⁷ | −0.515 | +1012 | +979 | +999 | +997 | +1010 | 6.26×10¹³ |
| 600 | 10¹⁸ | −0.453 | +909 | +876 | +896 | +893 | +907 | 2.09×10¹⁴ |
| 600 | 3×10¹⁸ | −0.396 | +814 | +781 | +802 | +799 | +812 | 6.26×10¹⁴ |
| 600 | 10¹⁹ | −0.333 | +710 | +677 | +698 | +695 | +709 | 2.09×10¹⁵ |
| 600 | 3×10¹⁹ | −0.277 | +616 | +583 | +604 | +600 | +614 | 6.26×10¹⁵ |
| 600 | 10²⁰ | −0.214 | +512 | +479 | +500 | +497 | +510 | 2.08×10¹⁶ |
| 600 | 3×10²⁰ | −0.156 | +417 | +384 | +407 | +402 | +416 | 6.22×10¹⁶ |
| 600 | 10²¹ | −0.091 | +313 | +281 | +307 | +298 | +312 | 2.04×10¹⁷ |
| 900 | 10¹⁷ | −0.886 | +1123 | +1105 | +1145 | +1116 | +1123 | 1.82×10¹³ |
| 900 | 3×10¹⁷ | −0.801 | +1029 | +1010 | +1053 | +1022 | +1029 | 5.48×10¹³ |
| 900 | 10¹⁸ | −0.707 | +926 | +907 | +951 | +919 | +925 | 1.83×10¹⁴ |
| 900 | 3×10¹⁸ | −0.622 | +831 | +812 | +857 | +824 | +830 | 5.48×10¹⁴ |
| 900 | 10¹⁹ | −0.529 | +728 | +708 | +753 | +720 | +727 | 1.83×10¹⁵ |
| 900 | 3×10¹⁹ | −0.443 | +633 | +614 | +659 | +626 | +632 | 5.48×10¹⁵ |
| 900 | 10²⁰ | −0.350 | +529 | +510 | +555 | +522 | +528 | 1.82×10¹⁶ |
| 900 | 3×10²⁰ | −0.264 | +434 | +415 | +461 | +427 | +433 | 5.46×10¹⁶ |
| 900 | 10²¹ | −0.167 | +329 | +312 | +359 | +323 | +329 | 1.80×10¹⁷ |

With four different tenths of the k-points left out of the fit, the mean S at 300 K and 10¹⁹ holes per cm³ is +634.3, +633.6, +633.4 and +633.6.

With electrons, which are too heavy for band transport, so that these are formal values, BoltzTraP2's sums give the following, with S in μV/K:

| T (K) | Net doping per cm³ | Fermi level into the band (eV) | S xx | S yy | S zz | Mean S | Mean S in the second model | σ/τ (S/(m s)) |
| --- | --- | --- | --- | --- | --- | --- | --- | --- |
| 300 | 10¹⁷ | −0.260 | −965 | −978 | −974 | −966 | −961 | 2.15×10¹³ |
| 300 | 3×10¹⁷ | −0.231 | −870 | −883 | −880 | −872 | −867 | 6.45×10¹³ |
| 300 | 10¹⁸ | −0.200 | −766 | −779 | −776 | −768 | −763 | 2.15×10¹⁴ |
| 300 | 3×10¹⁸ | −0.172 | −672 | −685 | −681 | −673 | −668 | 6.44×10¹⁴ |
| 300 | 10¹⁹ | −0.141 | −568 | −581 | −578 | −569 | −565 | 2.14×10¹⁵ |
| 300 | 3×10¹⁹ | −0.112 | −473 | −486 | −483 | −475 | −470 | 6.41×10¹⁵ |
| 300 | 10²⁰ | −0.081 | −370 | −383 | −379 | −371 | −367 | 2.11×10¹⁶ |
| 300 | 3×10²⁰ | −0.051 | −275 | −289 | −285 | −277 | −273 | 6.08×10¹⁶ |
| 300 | 10²¹ | −0.017 | −174 | −187 | −183 | −176 | −176 | 1.77×10¹⁷ |
| 600 | 10¹⁷ | −0.560 | −1043 | −1015 | −1017 | −1037 | −1069 | 1.13×10¹³ |
| 600 | 3×10¹⁷ | −0.503 | −948 | −920 | −923 | −943 | −974 | 3.39×10¹³ |
| 600 | 10¹⁸ | −0.441 | −845 | −817 | −819 | −839 | −871 | 1.13×10¹⁴ |
| 600 | 3×10¹⁸ | −0.384 | −750 | −722 | −724 | −745 | −776 | 3.39×10¹⁴ |
| 600 | 10¹⁹ | −0.322 | −646 | −618 | −620 | −641 | −672 | 1.13×10¹⁵ |
| 600 | 3×10¹⁹ | −0.265 | −552 | −523 | −526 | −546 | −578 | 3.38×10¹⁵ |
| 600 | 10²⁰ | −0.202 | −448 | −419 | −422 | −442 | −475 | 1.12×10¹⁶ |
| 600 | 3×10²⁰ | −0.145 | −354 | −324 | −327 | −348 | −381 | 3.31×10¹⁶ |
| 600 | 10²¹ | −0.079 | −252 | −218 | −221 | −245 | −281 | 1.05×10¹⁷ |
| 900 | 10¹⁷ | −0.870 | −1066 | −1028 | −1034 | −1060 | −1090 | 8.18×10¹² |
| 900 | 3×10¹⁷ | −0.785 | −972 | −933 | −939 | −965 | −996 | 2.45×10¹³ |
| 900 | 10¹⁸ | −0.691 | −868 | −830 | −835 | −861 | −892 | 8.18×10¹³ |
| 900 | 3×10¹⁸ | −0.606 | −773 | −735 | −741 | −767 | −797 | 2.45×10¹⁴ |
| 900 | 10¹⁹ | −0.513 | −669 | −631 | −637 | −663 | −694 | 8.18×10¹⁴ |
| 900 | 3×10¹⁹ | −0.427 | −575 | −537 | −542 | −569 | −600 | 2.45×10¹⁵ |
| 900 | 10²⁰ | −0.334 | −471 | −433 | −438 | −465 | −496 | 8.14×10¹⁵ |
| 900 | 3×10²⁰ | −0.247 | −376 | −337 | −343 | −370 | −402 | 2.42×10¹⁶ |
| 900 | 10²¹ | −0.150 | −272 | −231 | −237 | −265 | −298 | 7.78×10¹⁶ |

With four different tenths of the k-points left out of the fit, the mean S at 300 K and 10¹⁹ electrons per cm³ is −569.2, −569.3, −569.3 and −569.4.

### Limits

The error bar on a Seebeck coefficient from the bands alone is its largest change when a tenth of the k-points is left out of the fit. That covers the sampling alone, and not the functional or the model. The 4f electrons are held in the core, so their levels and moments, which may trap or scatter carriers, are left out. No power factor is given for holes. The holes' conductivity mass is over 3 electron masses, so they would go only about an atomic spacing between collisions, and band transport doesn't describe them. No power factor is given for electrons. The electrons' conductivity mass is over 3 electron masses, so they would go only about an atomic spacing between collisions, and band transport doesn't describe them. The holes are so heavy that they may hop, and the Seebeck coefficient of a band then doesn't apply. The electrons are so heavy that they may hop, and the Seebeck coefficient of a band then doesn't apply. The bands are taken as rigid, and as they are at 0 K. Whether the crystal can be doped so far, or survives these temperatures, isn't decided here.
